# Simulated properties of Ge2Bi3Sb3F32, polymorph S38

The nominal charges in Ge2Bi3Sb3F32 are Ge +4, Bi +3, Sb +5 and F -1. A structure search gave the polymorphs and their orderings their names. “The learned potential” is the interatomic potential of that search. These logs supplement a report on the compound, whose other calculations supply the inputs that aren't derived here.

S38, an ordered state, as relaxed in r²SCAN+rVV10 with no U, in fractional coordinates:
P1; a 6.146, b 8.831, c 11.726, α 85.8, β 80.3, γ 78.8
Ge 0.598 0.836 0.184
Ge 0.032 0.882 0.537
Bi 0.431 0.099 0.489
Bi 0.091 0.465 0.707
Bi 0.638 0.129 0.807
Sb 0.032 0.253 0.049
Sb 0.670 0.464 0.453
Sb 0.473 0.660 0.910
F 0.998 0.732 0.645
F 0.395 0.728 0.209
F 0.750 0.913 0.504
F 0.215 0.732 0.013
F 0.685 0.265 0.536
F 0.293 0.153 0.945
F 0.726 0.601 0.792
F 0.489 0.381 0.367
F 0.934 0.388 0.355
F 0.052 0.077 0.149
F 0.534 0.961 0.299
F 0.567 0.970 0.073
F 0.764 0.356 0.132
F 0.868 0.752 0.183
F 0.674 0.681 0.012
F 0.637 0.662 0.383
F 0.836 0.522 0.561
F 0.494 0.449 0.951
F 0.862 0.153 0.962
F 0.191 0.293 0.569
F 0.494 0.866 0.851
F 0.131 0.759 0.425
F 0.924 0.013 0.660
F 0.419 0.335 0.758
F 0.461 0.071 0.672
F 0.285 0.645 0.798
F 0.214 0.343 0.124
F 0.868 0.289 0.750
F 0.317 0.881 0.568
F 0.407 0.535 0.563
F 0.085 0.057 0.449
F 0.024 0.414 0.927
Ge has 4 or 6 F at 1.68–1.86 Å; Bi has 6 to 9 F at 2.14–2.56 Å (uncounted ones from 2.63); Sb has 6 F at 1.86–1.95 Å.
By those neighbours, no two Ge share an anion; the Bi polyhedra share corners with one another and form chains; no two Sb share an anion. All the bonds between cations and anions together form sheets.

A calculation below may use another cell or other axes, or relax the structure again.

## Thermal expansion and heat capacity of polymorph S38

The phonons here are calculated in the learned interatomic potential that was used for the structure search.

A harmonic crystal doesn't expand. A real one does because its frequencies change with strain, so that straining it can lower the phonons' free energy at the cost of some elastic energy. Two routes are taken. The first expands to first order about the static structure, which gives every direction. The second finds the least of the free energy over several volumes, which also gives the bulk modulus against temperature, but it keeps the static shape of the cell at each volume. Neither includes the change of frequency that the phonons' own amplitudes bring.

### Polymorph S38

The structure (P1, 40 atoms) was taken from DFT and relaxed again in the learned potential, since phonons need a structure at rest in the forces that are used. Its volume went from 15.373 to 15.769 Å³ per atom, a change of 2.6%, and the furthest that an atom moved within the cell was 0.176 Å. The conventional cell is then a = 6.164, b = 8.861 and c = 11.959 Å, with α = 85.9°, β = 79.6° and γ = 79.2°.

The force constants come from moving each of the 40 atoms of the primitive cell by ±0.02 Å along three axes, in a supercell of 2600 atoms. On a mesh of 10×8×6 wave vectors, which avoids Γ, the frequencies reach 25.39 THz and average 8.89 THz. As interpolated, the lowest is imaginary, at 0.29i THz, and the 0.08% of the modes that are imaginary or under 0.1 THz are left out of every sum.

The softest interpolated modes were calculated again in supercells that hold their wave vectors, which are given in the conventional cell's reciprocal axes.

| q | Atoms in the supercell | Lowest mode as interpolated (THz) | Calculated directly (THz) |
| --- | --- | --- | --- |
| (−4/9, −1/3, −1/9) | 360 | 0.30i | 0.13 |
| (0, 0, 1/2) | 80 | 0.12i | 0.27 |
| (1/2, 1/3, 1/6) | 240 | 0.25i | 0.21 |

The mesh's modes are spread as follows, per atom of the crystal. Each mode is divided among the elements by their shares of its kinetic energy.

| Frequency (THz) | All | F | Ge | Sb | Bi |
| --- | --- | --- | --- | --- | --- |
| 0.00 to 0.85 | 0.0784 | 0.0424 | 0.0056 | 0.0152 | 0.0153 |
| 0.85 to 1.69 | 0.2057 | 0.1169 | 0.0223 | 0.0326 | 0.0339 |
| 1.69 to 2.54 | 0.2311 | 0.1366 | 0.0130 | 0.0387 | 0.0428 |
| 2.54 to 3.39 | 0.2526 | 0.1817 | 0.0129 | 0.0194 | 0.0386 |
| 3.39 to 4.23 | 0.1693 | 0.1042 | 0.0086 | 0.0065 | 0.0500 |
| 4.23 to 5.08 | 0.0858 | 0.0619 | 0.0031 | 0.0025 | 0.0182 |
| 5.08 to 5.92 | 0.2003 | 0.1902 | 0.0019 | 0.0023 | 0.0059 |
| 5.92 to 6.77 | 0.1723 | 0.1630 | 0.0020 | 0.0026 | 0.0047 |
| 6.77 to 7.62 | 0.1008 | 0.0873 | 0.0061 | 0.0031 | 0.0043 |
| 7.62 to 8.46 | 0.2090 | 0.1800 | 0.0093 | 0.0171 | 0.0026 |
| 8.46 to 9.31 | 0.2549 | 0.2189 | 0.0065 | 0.0274 | 0.0020 |
| 9.31 to 10.16 | 0.1624 | 0.1432 | 0.0081 | 0.0095 | 0.0017 |
| 10.16 to 11.00 | 0.0389 | 0.0320 | 0.0059 | 0.0003 | 0.0007 |
| 11.00 to 11.85 | 0.0544 | 0.0483 | 0.0051 | 0.0002 | 0.0008 |
| 11.85 to 12.70 | 0.0321 | 0.0296 | 0.0018 | 0.0001 | 0.0006 |
| 12.70 to 13.54 | 0.0470 | 0.0451 | 0.0009 | 0.0002 | 0.0008 |
| 13.54 to 14.39 | 0.0393 | 0.0375 | 0.0009 | 0.0003 | 0.0005 |
| 14.39 to 15.24 | 0.0239 | 0.0229 | 0.0003 | 0.0005 | 0.0002 |
| 15.24 to 16.08 | 0.0308 | 0.0297 | 0.0001 | 0.0009 | 0.0001 |
| 16.08 to 16.93 | 0.0735 | 0.0711 | 0.0005 | 0.0018 | 0.0001 |
| 16.93 to 17.77 | 0.0480 | 0.0436 | 0.0035 | 0.0007 | 0.0002 |
| 17.77 to 18.62 | 0.0551 | 0.0486 | 0.0040 | 0.0024 | 0.0002 |
| 18.62 to 19.47 | 0.0571 | 0.0515 | 0.0013 | 0.0042 | 0.0001 |
| 19.47 to 20.31 | 0.0746 | 0.0641 | 0.0024 | 0.0080 | 0.0001 |
| 20.31 to 21.16 | 0.0954 | 0.0810 | 0.0032 | 0.0112 | 0.0001 |
| 21.16 to 22.01 | 0.1054 | 0.0880 | 0.0011 | 0.0163 | 0.0001 |
| 22.01 to 22.85 | 0.0500 | 0.0426 | 0.0068 | 0.0005 | 0.0000 |
| 23.70 to 24.55 | 0.0250 | 0.0189 | 0.0061 | 0.0001 | 0.0000 |
| 24.55 to 25.39 | 0.0250 | 0.0182 | 0.0068 | 0.0000 | 0.0000 |

#### Heat capacity and entropy

With x = hν/kT, a mode adds k·x²eˣ/(eˣ − 1)² to the heat capacity, k[x/(eˣ − 1) − ln(1 − e⁻ˣ)] to the entropy, and hν/2 + kT ln(1 − e⁻ˣ) to the free energy. These are averaged over the mesh, and given per atom. The mean square frequency is 122.76 THz², which corresponds to a Debye temperature of (h/k)·√(5⟨ν²⟩/3) = 686 K.

| T (K) | Free energy (meV) | Energy (meV) | Entropy (k) | Cv (k) | Cv (J/(g K)) |
| --- | --- | --- | --- | --- | --- |
| 0 | 55.18 | 55.18 | 0.0000 | 0.0000 | 0.0000 |
| 30 | 54.95 | 55.58 | 0.2425 | 0.3883 | 0.0740 |
| 40 | 54.69 | 55.98 | 0.3766 | 0.5494 | 0.1047 |
| 50 | 54.30 | 56.52 | 0.5154 | 0.6990 | 0.1332 |
| 75 | 52.82 | 58.40 | 0.8644 | 1.0377 | 0.1977 |
| 100 | 50.59 | 60.96 | 1.2038 | 1.3265 | 0.2528 |
| 125 | 47.64 | 64.08 | 1.5263 | 1.5653 | 0.2983 |
| 150 | 44.02 | 67.67 | 1.8297 | 1.7626 | 0.3359 |
| 200 | 34.93 | 75.96 | 2.3808 | 2.0662 | 0.3937 |
| 250 | 23.60 | 85.35 | 2.8665 | 2.2831 | 0.4350 |
| 300 | 10.30 | 95.55 | 3.2974 | 2.4397 | 0.4649 |
| 350 | −4.75 | 106.32 | 3.6825 | 2.5540 | 0.4867 |
| 400 | −21.38 | 117.51 | 4.0294 | 2.6387 | 0.5028 |
| 450 | −39.43 | 129.03 | 4.3440 | 2.7024 | 0.5149 |
| 500 | −58.77 | 140.78 | 4.6314 | 2.7513 | 0.5242 |
| 600 | −100.93 | 164.81 | 5.1395 | 2.8195 | 0.5372 |
| 700 | −147.15 | 189.30 | 5.5777 | 2.8634 | 0.5456 |
| 800 | −196.90 | 214.12 | 5.9621 | 2.8931 | 0.5513 |
| 900 | −249.78 | 239.14 | 6.3041 | 2.9141 | 0.5553 |
| 1000 | −305.45 | 264.32 | 6.6120 | 2.9293 | 0.5582 |

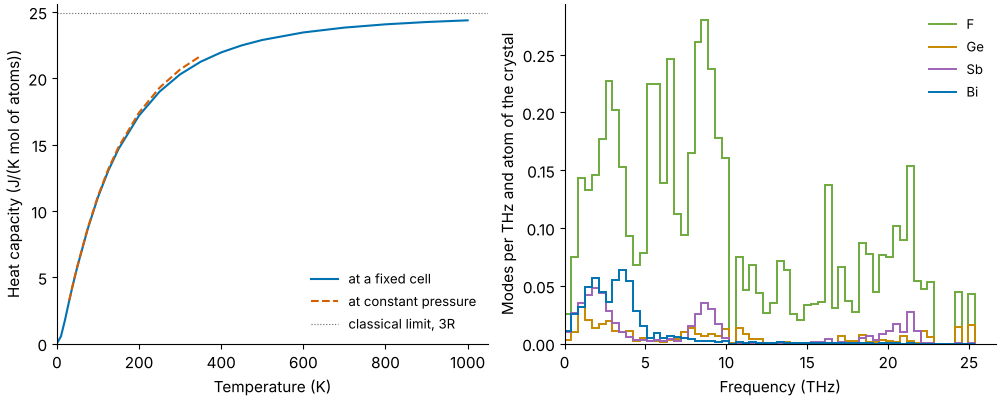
The lattice's heat capacity in S38 (left), and the density of the phonons from which it comes, divided among the elements by their shares of each mode's kinetic energy (right). The curve at constant pressure ends before the strain from warming passes 1.7% in the mean or 3% in one direction.

#### Stiffness

The cell was strained by ±0.6% in each of the six Voigt directions, with shears as engineering strains, and its atoms were relaxed each time. x, y and z are the Cartesian axes in which the conventional cell's unit vectors are a = (1.000, 0.000, 0.000), b = (0.187, 0.982, −0.001), c = (0.179, 0.040, 0.983). Stresses are in GPa, and positive in tension.

| Strain | xx | yy | zz | yz | xz | xy | Energy (meV/atom) | Largest shift (Å) |
| --- | --- | --- | --- | --- | --- | --- | --- | --- |
| +xx | 0.205 | 0.122 | 0.044 | 0.001 | −0.005 | 0.018 | 0.062 | 0.037 |
| −xx | −0.205 | −0.134 | −0.038 | 0.001 | 0.003 | −0.021 | 0.061 | 0.046 |
| +yy | 0.126 | 0.197 | 0.072 | 0.006 | −0.007 | 0.018 | 0.060 | 0.048 |
| −yy | −0.130 | −0.204 | −0.073 | −0.005 | 0.010 | −0.022 | 0.060 | 0.045 |
| +zz | 0.042 | 0.068 | 0.099 | 0.010 | 0.000 | 0.002 | 0.031 | 0.052 |
| −zz | −0.040 | −0.078 | −0.106 | −0.011 | −0.003 | −0.002 | 0.031 | 0.054 |
| +yz | 0.000 | 0.005 | 0.012 | 0.025 | −0.001 | 0.000 | 0.009 | 0.031 |
| −yz | 0.000 | −0.006 | −0.010 | −0.024 | 0.001 | 0.000 | 0.009 | 0.033 |
| +xz | −0.004 | −0.008 | 0.001 | −0.001 | 0.029 | 0.012 | 0.010 | 0.036 |
| −xz | 0.004 | 0.008 | −0.002 | 0.001 | −0.027 | −0.012 | 0.010 | 0.036 |
| +xy | 0.018 | 0.019 | 0.002 | 0.001 | 0.013 | 0.077 | 0.023 | 0.024 |
| −xy | −0.020 | −0.020 | −0.002 | 0.000 | −0.012 | −0.078 | 0.024 | 0.022 |

Each column of the stiffness is the difference between two such stresses over 0.012. So C₁₁ = (0.205 − (−0.205))/0.012 = 34.2 GPa. Making the matrix symmetric and giving it the relaxed structure's symmetry changes no entry by more than 0.1 GPa.

| C (GPa) | xx | yy | zz | yz | xz | xy |
| --- | --- | --- | --- | --- | --- | --- |
| xx | 34.2 | 21.3 | 6.9 | 0.0 | −0.7 | 3.2 |
| yy | 21.3 | 33.4 | 12.1 | 0.9 | −1.4 | 3.3 |
| zz | 6.9 | 12.1 | 17.0 | 1.8 | 0.2 | 0.3 |
| yz | 0.0 | 0.9 | 1.8 | 4.1 | −0.1 | 0.0 |
| xz | −0.7 | −1.4 | 0.2 | −0.1 | 4.7 | 2.1 |
| xy | 3.2 | 3.3 | 0.3 | 0.0 | 2.1 | 12.9 |

Its least eigenvalue is 3.6 GPa, so it resists every strain. Its inverse is the compliance S, and one over the sum of S's upper left nine entries is the static bulk modulus under even pressure, 13.8 GPa.

#### Grüneisen parameters

The force constants were calculated again in each of the twelve strained cells. A mode with eigenvector e and angular frequency ω then has γᵢ = −⟨e|∂D/∂εᵢ|e⟩/(2ω²) = −∂ln ω/∂εᵢ, where D is the dynamical matrix, and its volume parameter is the mean of γ along x, y and z. The optical modes at Γ are these. Modes within 0.005 THz share their mean. No separate long-range electric term is added to the phonons, so the splitting of longitudinal from transverse optical modes is missing at Γ and rough near it.

| Mode | THz | Mostly | γ xx | γ yy | γ zz | γ volume |
| --- | --- | --- | --- | --- | --- | --- |
| 4 | 0.65 | F 85% | −9.04 | 4.62 | −7.50 | −3.97 |
| 5 | 0.81 | F 61% | 2.11 | 2.46 | 2.94 | 2.50 |
| 6 | 1.09 | F 76% | −1.18 | 4.50 | −0.98 | 0.78 |
| 7 | 1.12 | F 61% | 1.48 | 2.60 | 0.67 | 1.58 |
| 8 | 1.22 | F 65% | 0.62 | 3.41 | 2.20 | 2.07 |
| 9 | 1.33 | F 49% | 0.44 | 1.14 | 1.39 | 0.99 |
| 10 | 1.54 | F 66% | 2.08 | 0.47 | 2.52 | 1.69 |
| 11 | 1.55 | F 49% | 3.02 | 0.33 | 2.32 | 1.89 |
| 12 | 1.70 | Bi 51% | 1.78 | 1.29 | 1.11 | 1.39 |
| 13 | 1.80 | F 71% | 1.06 | 2.02 | 0.33 | 1.14 |
| 14 | 1.96 | F 46% | 1.43 | 3.10 | 1.05 | 1.86 |
| 15 | 2.02 | F 65% | 0.78 | 1.33 | 0.85 | 0.99 |
| 16 | 2.07 | F 63% | 1.48 | 1.09 | 0.75 | 1.11 |
| 17 | 2.20 | F 62% | 1.16 | 2.88 | 3.22 | 2.42 |
| 18 | 2.36 | F 55% | 1.29 | 1.12 | 1.88 | 1.43 |
| 19 | 2.38 | F 68% | 0.46 | 2.10 | 1.35 | 1.30 |
| 20 | 2.46 | F 76% | 1.05 | 1.36 | 1.15 | 1.19 |
| 21 | 2.56 | F 71% | 0.27 | 1.48 | 0.86 | 0.87 |
| 22 | 2.60 | F 71% | 0.65 | 1.30 | 1.61 | 1.19 |
| 23 | 2.63 | F 73% | 1.79 | 2.14 | 2.76 | 2.23 |
| 24 | 2.73 | F 70% | 0.96 | −0.15 | 1.88 | 0.90 |
| 25 | 2.76 | F 61% | 0.55 | 0.86 | 0.66 | 0.69 |
| 26 | 2.87 | F 81% | 0.83 | 1.27 | 2.72 | 1.61 |
| 27 | 3.05 | F 72% | 0.99 | 1.12 | 0.67 | 0.92 |
| 28 | 3.19 | F 84% | 0.82 | 1.54 | 1.35 | 1.24 |
| 29 | 3.25 | F 49% | 1.21 | 1.27 | 0.74 | 1.07 |
| 30 | 3.34 | F 71% | 1.00 | 1.67 | 0.63 | 1.10 |
| 31 | 3.40 | F 78% | 0.94 | 2.00 | 0.71 | 1.22 |
| 32 | 3.48 | F 51% | 0.39 | 0.73 | 0.57 | 0.56 |
| 33 | 3.61 | F 77% | 1.08 | 1.72 | 1.07 | 1.29 |
| 34 | 3.71 | F 66% | 0.19 | 1.19 | 0.57 | 0.65 |
| 35 | 3.82 | F 52% | 1.20 | 0.27 | 0.73 | 0.73 |
| 36 | 3.86 | F 64% | 0.93 | 1.29 | 1.60 | 1.27 |
| 37 | 3.94 | Bi 65% | 1.24 | 0.62 | 0.36 | 0.74 |
| 38 | 4.12 | F 59% | 0.57 | −0.19 | 0.40 | 0.26 |
| 39 | 4.29 | F 65% | 0.76 | 0.31 | 0.39 | 0.49 |
| 40 | 4.58 | F 94% | −0.01 | −0.22 | 0.04 | −0.06 |
| 41 | 4.84 | F 85% | 0.24 | 0.44 | 0.21 | 0.30 |
| 42 | 5.26 | F 96% | 0.12 | 0.31 | −0.04 | 0.13 |
| 43 | 5.34 | F 98% | −0.35 | 0.49 | −0.31 | −0.06 |
| 44 | 5.39 | F 96% | −0.38 | 0.33 | −0.17 | −0.07 |
| 45 | 5.48 | F 97% | −0.45 | 1.10 | 0.07 | 0.24 |
| 46 | 5.56 | F 96% | 0.14 | 0.40 | 0.22 | 0.25 |
| 47 | 5.71 | F 92% | 0.28 | 0.16 | 0.20 | 0.21 |
| 48 | 5.76 | F 94% | 0.79 | −0.01 | 0.41 | 0.40 |
| 49 | 5.86 | F 94% | −0.09 | 0.53 | 0.11 | 0.18 |
| 50 | 6.08 | F 94% | 0.35 | 0.02 | 0.37 | 0.24 |
| 51 | 6.11 | F 96% | 0.04 | 0.27 | 0.33 | 0.21 |
| 52 | 6.28 | F 92% | 1.00 | −0.10 | 0.24 | 0.38 |
| 53 | 6.34 | F 92% | 0.33 | 0.39 | 0.25 | 0.32 |
| 54 | 6.44 | F 94% | 0.52 | 0.21 | 0.61 | 0.45 |
| 55 | 6.49 | F 96% | 0.53 | 0.22 | 0.49 | 0.41 |
| 56 | 6.73 | F 97% | 0.24 | 0.56 | 0.80 | 0.53 |
| 57 | 6.98 | F 94% | 0.78 | 0.01 | 0.21 | 0.33 |
| 58 | 7.10 | F 89% | 0.33 | 0.10 | 0.12 | 0.18 |
| 59 | 7.25 | F 83% | 0.32 | 0.28 | 0.12 | 0.24 |
| 60 | 7.51 | F 79% | 0.08 | −0.11 | −0.30 | −0.11 |
| 61 | 7.76 | F 85% | −0.16 | −0.05 | −0.03 | −0.08 |
| 62 | 7.82 | F 79% | −0.14 | −0.05 | 0.00 | −0.06 |
| 63 | 7.96 | F 84% | −0.26 | 0.03 | −0.04 | −0.09 |
| 64 | 8.03 | F 82% | −0.02 | −0.01 | 0.21 | 0.06 |
| 65 | 8.11 | F 92% | −0.09 | 0.19 | 0.02 | 0.04 |
| 66 | 8.17 | F 84% | −0.10 | 0.16 | 0.12 | 0.06 |
| 67 | 8.28 | F 88% | 0.06 | 0.19 | 0.16 | 0.14 |
| 68 | 8.35 | F 84% | 0.01 | 0.33 | 0.49 | 0.28 |
| 69 | 8.42 | F 84% | −0.03 | 0.07 | 0.09 | 0.04 |
| 70 | 8.53 | F 90% | 0.02 | 0.26 | 0.25 | 0.18 |
| 71 | 8.56 | F 85% | 0.14 | 0.13 | 0.08 | 0.12 |
| 72 | 8.66 | F 83% | 0.24 | 0.20 | 0.29 | 0.24 |
| 73 | 8.71 | F 85% | 0.08 | 0.24 | 0.28 | 0.20 |
| 74 | 8.83 | F 89% | 0.19 | 0.31 | 0.35 | 0.29 |
| 75 | 8.97 | F 91% | 0.18 | 0.21 | 0.13 | 0.17 |
| 76 | 9.03 | F 85% | 0.21 | 0.15 | 0.15 | 0.17 |
| 77 | 9.09 | F 85% | 0.02 | 0.40 | 0.25 | 0.22 |
| 78 | 9.24 | F 90% | 0.02 | 0.55 | 0.45 | 0.34 |
| 79 | 9.25 | F 83% | 0.22 | 0.49 | 0.15 | 0.29 |
| 80 | 9.38 | F 84% | 0.29 | 0.24 | 0.45 | 0.33 |
| 81 | 9.45 | F 86% | 0.09 | 0.34 | 0.31 | 0.25 |
| 82 | 9.49 | F 87% | 0.06 | 0.36 | 0.17 | 0.20 |
| 83 | 9.80 | F 96% | 0.18 | 0.48 | 0.06 | 0.24 |
| 84 | 9.92 | F 91% | −0.04 | 0.84 | −0.07 | 0.24 |
| 85 | 10.08 | F 88% | 0.14 | 0.37 | 0.08 | 0.19 |
| 86 | 10.60 | F 80% | 0.58 | 0.28 | 0.06 | 0.31 |
| 87 | 10.89 | F 94% | 0.78 | 1.67 | 0.00 | 0.82 |
| 88 | 11.14 | F 74% | 0.37 | 0.20 | −0.01 | 0.19 |
| 89 | 11.67 | F 96% | 0.49 | 0.97 | 0.31 | 0.59 |
| 90 | 11.86 | F 92% | −0.03 | 0.25 | 0.13 | 0.12 |
| 91 | 12.82 | F 98% | 0.30 | 0.73 | 0.15 | 0.39 |
| 92 | 13.25 | F 93% | 0.32 | 0.23 | 0.10 | 0.22 |
| 93 | 13.81 | F 96% | 0.46 | 0.96 | 0.12 | 0.52 |
| 94 | 14.80 | F 95% | 0.33 | 0.44 | 0.14 | 0.30 |
| 95 | 15.40 | F 97% | −0.19 | 0.48 | 0.10 | 0.13 |
| 96 | 15.79 | F 97% | 0.35 | 0.13 | 0.30 | 0.26 |
| 97 | 16.18 | F 97% | 0.17 | 0.19 | 0.28 | 0.21 |
| 98 | 16.42 | F 98% | 0.24 | 0.36 | 0.29 | 0.30 |
| 99 | 16.47 | F 97% | 0.14 | 0.36 | 0.39 | 0.29 |
| 100 | 16.93 | F 83% | 0.80 | 0.48 | 0.00 | 0.43 |
| 101 | 17.34 | F 93% | 0.32 | 0.30 | 0.17 | 0.26 |
| 102 | 18.27 | F 85% | 0.37 | 0.32 | 0.07 | 0.25 |
| 103 | 18.71 | F 91% | 0.20 | 0.29 | 0.16 | 0.22 |
| 104 | 18.90 | F 91% | 0.27 | 0.36 | 0.09 | 0.24 |
| 105 | 19.10 | F 90% | 0.41 | 0.24 | 0.20 | 0.28 |
| 106 | 19.63 | F 87% | 0.22 | 0.03 | 0.16 | 0.14 |
| 107 | 19.82 | F 86% | 0.14 | 0.10 | −0.22 | 0.01 |
| 108 | 20.20 | F 86% | 0.27 | 0.17 | 0.06 | 0.17 |
| 109 | 20.36 | F 85% | 0.78 | −0.40 | 0.33 | 0.24 |
| 110 | 20.65 | F 85% | 0.11 | −0.09 | 0.06 | 0.03 |
| 111 | 20.93 | F 85% | 0.11 | 0.05 | −0.07 | 0.03 |
| 112 | 21.07 | F 84% | −0.09 | −0.05 | −0.07 | −0.07 |
| 113 | 21.21 | F 84% | 0.08 | 0.08 | 0.02 | 0.06 |
| 114 | 21.22 | F 84% | 0.08 | 0.08 | 0.02 | 0.06 |
| 115 | 21.48 | F 84% | 0.07 | 0.02 | 0.06 | 0.05 |
| 116 | 21.66 | F 82% | 0.10 | 0.33 | 0.16 | 0.20 |
| 117 | 22.13 | F 80% | 0.00 | 0.03 | 0.03 | 0.02 |
| 118 | 22.56 | F 91% | 0.04 | 0.07 | −0.25 | −0.05 |
| 119 | 24.29 | F 75% | 0.08 | 0.07 | −0.10 | 0.01 |
| 120 | 25.13 | F 73% | −0.08 | 0.08 | 0.12 | 0.04 |

Over the whole mesh, with the branches numbered by frequency at each wave vector:

| Branch | Range (THz) | Mean γ | Its standard deviation | Heat capacity at 300 K (k) | Mostly |
| --- | --- | --- | --- | --- | --- |
| 1 | 0.29i to 0.57 | −11.03 | 18.38 | 0.904 | F 57% |
| 2 | 0.06 to 0.86 | −0.32 | 1.68 | 0.995 | F 50% |
| 3 | 0.28 to 0.94 | 0.44 | 1.30 | 0.999 | F 54% |
| 4 | 0.64 to 1.03 | 1.09 | 1.09 | 0.998 | F 58% |
| 5 | 0.81 to 1.13 | 1.39 | 0.70 | 0.998 | F 60% |
| 6 | 0.99 to 1.21 | 1.42 | 0.57 | 0.997 | F 61% |
| 7 | 1.09 to 1.30 | 1.65 | 0.39 | 0.997 | F 59% |
| 8 | 1.14 to 1.43 | 1.78 | 0.49 | 0.996 | F 56% |
| 9 | 1.30 to 1.53 | 1.55 | 0.45 | 0.996 | F 55% |
| 10 | 1.43 to 1.62 | 1.86 | 0.50 | 0.995 | F 58% |
| 11 | 1.50 to 1.70 | 1.72 | 0.53 | 0.995 | F 51% |
| 12 | 1.62 to 1.78 | 1.27 | 0.43 | 0.994 | F 49% |
| 13 | 1.71 to 1.88 | 1.40 | 0.36 | 0.993 | F 53% |
| 14 | 1.84 to 1.99 | 1.06 | 0.39 | 0.992 | F 58% |
| 15 | 1.92 to 2.07 | 1.24 | 0.35 | 0.992 | F 59% |
| 16 | 2.03 to 2.15 | 1.30 | 0.28 | 0.991 | F 56% |
| 17 | 2.09 to 2.26 | 1.46 | 0.38 | 0.990 | F 60% |
| 18 | 2.16 to 2.37 | 1.48 | 0.31 | 0.989 | F 59% |
| 19 | 2.23 to 2.45 | 1.47 | 0.35 | 0.988 | F 63% |
| 20 | 2.35 to 2.52 | 1.32 | 0.23 | 0.987 | F 68% |
| 21 | 2.42 to 2.60 | 1.41 | 0.28 | 0.987 | F 67% |
| 22 | 2.51 to 2.67 | 1.28 | 0.22 | 0.986 | F 68% |
| 23 | 2.61 to 2.74 | 1.34 | 0.23 | 0.985 | F 72% |
| 24 | 2.67 to 2.82 | 1.24 | 0.27 | 0.984 | F 74% |
| 25 | 2.76 to 2.90 | 1.17 | 0.21 | 0.983 | F 76% |
| 26 | 2.81 to 3.04 | 1.14 | 0.18 | 0.982 | F 75% |
| 27 | 2.94 to 3.16 | 0.90 | 0.18 | 0.981 | F 75% |
| 28 | 3.01 to 3.23 | 1.00 | 0.25 | 0.980 | F 72% |
| 29 | 3.07 to 3.29 | 0.98 | 0.17 | 0.979 | F 69% |
| 30 | 3.13 to 3.38 | 1.13 | 0.19 | 0.978 | F 70% |
| 31 | 3.25 to 3.47 | 1.05 | 0.25 | 0.976 | F 67% |
| 32 | 3.35 to 3.53 | 1.04 | 0.20 | 0.975 | F 68% |
| 33 | 3.41 to 3.66 | 0.87 | 0.25 | 0.974 | F 59% |
| 34 | 3.52 to 3.77 | 1.02 | 0.27 | 0.972 | F 64% |
| 35 | 3.73 to 3.86 | 1.35 | 0.37 | 0.970 | F 68% |
| 36 | 3.83 to 3.99 | 1.21 | 0.35 | 0.968 | F 65% |
| 37 | 3.94 to 4.17 | 0.66 | 0.15 | 0.966 | F 47% |
| 38 | 4.12 to 4.32 | 0.44 | 0.09 | 0.963 | F 60% |
| 39 | 4.31 to 4.52 | 0.15 | 0.11 | 0.960 | F 64% |
| 40 | 4.55 to 4.82 | 0.03 | 0.09 | 0.954 | F 76% |
| 41 | 4.83 to 5.10 | 0.22 | 0.08 | 0.950 | F 80% |
| 42 | 5.14 to 5.29 | 0.08 | 0.08 | 0.944 | F 94% |
| 43 | 5.29 to 5.36 | 0.07 | 0.18 | 0.942 | F 96% |
| 44 | 5.33 to 5.46 | 0.15 | 0.11 | 0.940 | F 97% |
| 45 | 5.44 to 5.52 | 0.20 | 0.06 | 0.938 | F 97% |
| 46 | 5.52 to 5.64 | 0.25 | 0.06 | 0.936 | F 94% |
| 47 | 5.59 to 5.73 | 0.26 | 0.05 | 0.934 | F 94% |
| 48 | 5.69 to 5.82 | 0.18 | 0.07 | 0.933 | F 95% |
| 49 | 5.80 to 5.92 | 0.07 | 0.05 | 0.930 | F 92% |
| 50 | 5.91 to 6.09 | 0.30 | 0.06 | 0.927 | F 95% |
| 51 | 6.03 to 6.18 | 0.28 | 0.04 | 0.924 | F 95% |
| 52 | 6.29 to 6.42 | 0.27 | 0.06 | 0.918 | F 94% |
| 53 | 6.35 to 6.49 | 0.43 | 0.07 | 0.916 | F 93% |
| 54 | 6.45 to 6.62 | 0.36 | 0.11 | 0.914 | F 94% |
| 55 | 6.50 to 6.69 | 0.38 | 0.05 | 0.911 | F 95% |
| 56 | 6.66 to 6.81 | 0.47 | 0.05 | 0.909 | F 96% |
| 57 | 6.82 to 6.99 | 0.38 | 0.06 | 0.904 | F 93% |
| 58 | 6.96 to 7.21 | 0.26 | 0.06 | 0.900 | F 88% |
| 59 | 7.26 to 7.47 | 0.02 | 0.15 | 0.891 | F 82% |
| 60 | 7.48 to 7.69 | −0.01 | 0.08 | 0.887 | F 82% |
| 61 | 7.72 to 7.82 | 0.02 | 0.03 | 0.881 | F 87% |
| 62 | 7.81 to 7.92 | −0.07 | 0.03 | 0.878 | F 79% |
| 63 | 7.89 to 7.99 | −0.04 | 0.07 | 0.876 | F 82% |
| 64 | 8.02 to 8.08 | 0.02 | 0.03 | 0.873 | F 91% |
| 65 | 8.11 to 8.20 | 0.02 | 0.04 | 0.869 | F 87% |
| 66 | 8.17 to 8.30 | 0.12 | 0.05 | 0.867 | F 87% |
| 67 | 8.25 to 8.37 | 0.19 | 0.04 | 0.865 | F 87% |
| 68 | 8.35 to 8.43 | 0.19 | 0.05 | 0.862 | F 89% |
| 69 | 8.42 to 8.53 | 0.14 | 0.05 | 0.860 | F 87% |
| 70 | 8.50 to 8.59 | 0.15 | 0.04 | 0.858 | F 86% |
| 71 | 8.56 to 8.67 | 0.17 | 0.04 | 0.856 | F 86% |
| 72 | 8.62 to 8.74 | 0.18 | 0.05 | 0.853 | F 86% |
| 73 | 8.70 to 8.86 | 0.21 | 0.05 | 0.850 | F 86% |
| 74 | 8.83 to 8.93 | 0.21 | 0.03 | 0.848 | F 86% |
| 75 | 8.93 to 9.02 | 0.18 | 0.03 | 0.845 | F 87% |
| 76 | 9.01 to 9.12 | 0.32 | 0.09 | 0.842 | F 87% |
| 77 | 9.09 to 9.26 | 0.25 | 0.07 | 0.838 | F 84% |
| 78 | 9.19 to 9.30 | 0.27 | 0.05 | 0.836 | F 85% |
| 79 | 9.26 to 9.38 | 0.29 | 0.04 | 0.834 | F 85% |
| 80 | 9.36 to 9.47 | 0.23 | 0.08 | 0.831 | F 86% |
| 81 | 9.45 to 9.53 | 0.29 | 0.05 | 0.828 | F 87% |
| 82 | 9.51 to 9.79 | 0.21 | 0.04 | 0.822 | F 90% |
| 83 | 9.78 to 9.87 | 0.21 | 0.05 | 0.817 | F 90% |
| 84 | 9.89 to 10.03 | 0.27 | 0.04 | 0.813 | F 87% |
| 85 | 10.09 to 10.16 | 0.22 | 0.06 | 0.807 | F 90% |
| 86 | 10.60 to 10.72 | 0.31 | 0.01 | 0.789 | F 78% |
| 87 | 10.87 to 11.15 | 0.60 | 0.14 | 0.777 | F 89% |
| 88 | 11.13 to 11.56 | 0.38 | 0.11 | 0.765 | F 88% |
| 89 | 11.64 to 11.97 | 0.38 | 0.12 | 0.750 | F 90% |
| 90 | 11.88 to 12.71 | 0.33 | 0.12 | 0.734 | F 95% |
| 91 | 12.76 to 13.26 | 0.29 | 0.08 | 0.705 | F 96% |
| 92 | 13.21 to 13.62 | 0.36 | 0.09 | 0.693 | F 96% |
| 93 | 13.65 to 13.91 | 0.52 | 0.03 | 0.678 | F 95% |
| 94 | 14.05 to 15.08 | 0.18 | 0.07 | 0.652 | F 96% |
| 95 | 15.17 to 15.47 | 0.31 | 0.09 | 0.622 | F 96% |
| 96 | 15.82 to 16.14 | 0.20 | 0.02 | 0.594 | F 96% |
| 97 | 16.13 to 16.42 | 0.23 | 0.05 | 0.587 | F 97% |
| 98 | 16.26 to 16.46 | 0.27 | 0.04 | 0.582 | F 97% |
| 99 | 16.49 to 17.17 | 0.28 | 0.03 | 0.562 | F 93% |
| 100 | 16.88 to 17.52 | 0.31 | 0.06 | 0.551 | F 90% |
| 101 | 17.08 to 18.15 | 0.29 | 0.03 | 0.533 | F 91% |
| 102 | 18.19 to 18.45 | 0.26 | 0.03 | 0.512 | F 87% |
| 103 | 18.42 to 18.78 | 0.23 | 0.03 | 0.503 | F 89% |
| 104 | 18.88 to 19.02 | 0.27 | 0.02 | 0.489 | F 90% |
| 105 | 19.00 to 19.55 | 0.30 | 0.02 | 0.483 | F 90% |
| 106 | 19.54 to 19.79 | 0.15 | 0.03 | 0.465 | F 87% |
| 107 | 19.81 to 20.00 | 0.04 | 0.04 | 0.457 | F 85% |
| 108 | 20.16 to 20.34 | 0.13 | 0.04 | 0.446 | F 85% |
| 109 | 20.37 to 20.58 | 0.24 | 0.03 | 0.439 | F 86% |
| 110 | 20.55 to 20.75 | −0.01 | 0.03 | 0.433 | F 84% |
| 111 | 20.92 to 21.02 | 0.03 | 0.02 | 0.422 | F 85% |
| 112 | 21.08 to 21.20 | 0.01 | 0.04 | 0.416 | F 84% |
| 113 | 21.16 to 21.27 | 0.03 | 0.04 | 0.414 | F 85% |
| 114 | 21.23 to 21.48 | 0.06 | 0.02 | 0.410 | F 84% |
| 115 | 21.48 to 21.63 | 0.06 | 0.03 | 0.404 | F 83% |
| 116 | 21.63 to 21.82 | 0.18 | 0.03 | 0.399 | F 82% |
| 117 | 22.05 to 22.32 | 0.04 | 0.01 | 0.385 | F 80% |
| 118 | 22.52 to 22.70 | −0.04 | 0.01 | 0.373 | F 90% |
| 119 | 24.19 to 24.43 | 0.01 | 0.00 | 0.324 | F 75% |
| 120 | 25.13 to 25.39 | 0.05 | 0.00 | 0.297 | F 73% |

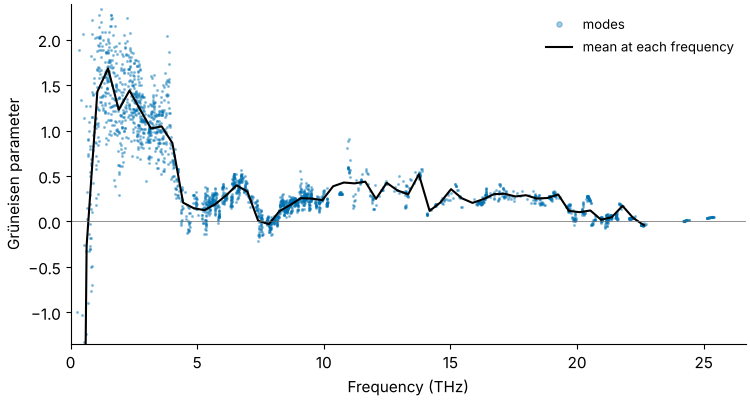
The volume Grüneisen parameters of 2,500 modes of S38 picked at random from the mesh, of which 33 lie outside the plot. A positive one softens as the crystal swells. Modes with a negative one hold 7.4% of the heat capacity at 300 K.

#### Expansion to first order

Warming at a fixed cell builds up a thermal pressure, positive in compression, whose slope with temperature is Σ c·γᵢ/V over the modes, where c is a mode's heat capacity. Letting the cell yield turns that into α = S·Σ c·γ/V. At 300 K, Cv = 2.4397 k per atom and V = 15.769 Å³ per atom, so Cv/V = 2.1362 MPa/K.

| Direction | γ, weighted by heat capacity | Thermal pressure's slope (MPa/K) | α (10⁻⁶/K) |
| --- | --- | --- | --- |
| xx | 0.249 | 0.531 | −27.20 |
| yy | 0.776 | 1.657 | 65.22 |
| zz | 0.349 | 0.745 | 16.79 |
| yz | −0.120 | −0.256 | −83.70 |
| xz | 0.039 | 0.083 | 33.14 |
| xy | 0.049 | 0.104 | −7.60 |

The first three add up to a volume coefficient of 54.8×10⁻⁶/K, and the shears are engineering strains. The tensor's principal values are −34.1, −1.6, 90.5×10⁻⁶/K. Zero-point motion alone swells the static cell by 0.89% in volume. The heat capacity at constant pressure adds T·V·α·C·α, which is 0.0444 k per atom at 300 K.

| T (K) | γ = αBV/Cv | α along a (10⁻⁶/K) | along b | along c | α volume | Volume over the static one (%) | Cp (J/(K mol of atoms)) |
| --- | --- | --- | --- | --- | --- | --- | --- |
| 30 | −0.015 | −31.59 | 45.90 | −16.66 | −0.36 | 0.857 | 3.244 |
| 40 | 0.288 | −30.93 | 48.24 | −9.63 | 10.06 | 0.862 | 4.591 |
| 50 | 0.405 | −30.23 | 49.76 | −4.14 | 18.00 | 0.876 | 5.845 |
| 75 | 0.463 | −29.06 | 52.19 | 4.53 | 30.59 | 0.938 | 8.687 |
| 100 | 0.448 | −28.52 | 54.01 | 9.26 | 37.81 | 1.024 | 11.118 |
| 125 | 0.427 | −28.26 | 55.56 | 12.09 | 42.51 | 1.125 | 13.136 |
| 150 | 0.409 | −28.09 | 56.86 | 13.91 | 45.84 | 1.236 | 14.810 |
| 200 | 0.382 | −27.77 | 58.73 | 16.06 | 50.26 | 1.477 | 17.405 |
| 250 | 0.365 | −27.46 | 59.91 | 17.24 | 53.01 | 1.736 | 19.280 |
| 300 | 0.353 | −27.18 | 60.66 | 17.97 | 54.82 | 2.006 | 20.654 |
| 350 | 0.345 | −26.96 | 61.15 | 18.44 | 56.06 | 2.283 | 21.676 |

Under 30 K the mesh is too coarse for the few modes that count. By 400 K the strain from warming has passed 1.7% in the mean or 3% in one direction, and a theory of first order gives no value.

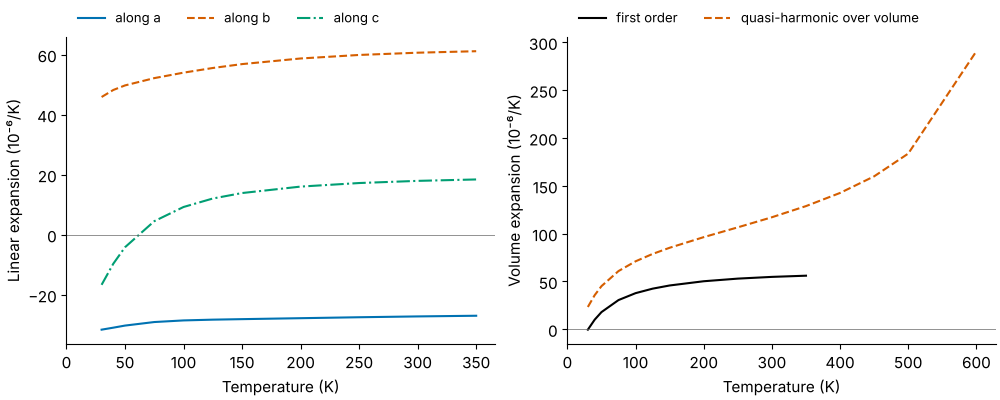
The coefficients of thermal expansion of S38, along the conventional cell's axes to first order (left) and of its volume (right). The first-order curves end before the strain from warming passes 1.7% in the mean or 3% in one direction. The quasi-harmonic curve ends where its least free energy leaves the volumes in the fit, or at 1,000 K.

#### The quasi-harmonic approximation over volume

At each of these volumes the cell's shape and the atoms were relaxed in the static potential, and the phonons were calculated again. Energies are in meV per atom, the static one being measured from the static minimum.

| Change (%) | Volume (Å³/atom) | Static energy | Static pressure (GPa) | Lowest mode (THz) | Mean (THz) | Phonons' free energy at 0 K | 300 K | 600 K | 900 K | In the fit |
| --- | --- | --- | --- | --- | --- | --- | --- | --- | --- | --- |
| −3.5 | 15.217 | 0.23 | 0.230 | 0.15i | 8.962 | 55.60 | 12.04 | −97.62 | −244.91 | no |
| −2.0 | 15.453 | 0.03 | 0.047 | 0.14i | 8.926 | 55.37 | 11.18 | −99.26 | −247.34 | no |
| −1.0 | 15.611 | 0.03 | −0.045 | 0.17i | 8.900 | 55.21 | 10.61 | −100.29 | −248.80 | no |
| 0.0 | 15.769 | 0.00 | 0.000 | 0.26i | 8.895 | 55.18 | 10.31 | −100.92 | −249.77 | yes |
| 1.0 | 15.926 | 0.07 | −0.133 | 0.19i | 8.876 | 55.06 | 9.91 | −101.71 | −250.98 | yes |
| 2.0 | 16.084 | 0.26 | −0.248 | 0.17i | 8.858 | 54.95 | 9.56 | −102.38 | −251.97 | yes |
| 3.5 | 16.321 | 0.73 | −0.387 | 0.19i | 8.834 | 54.80 | 9.03 | −103.40 | −253.48 | yes |
| 5.0 | 16.557 | 1.38 | −0.494 | 0.18i | 8.814 | 54.68 | 8.51 | −104.41 | −255.00 | yes |
| 7.0 | 16.872 | 2.46 | −0.589 | 0.21i | 8.791 | 54.54 | 7.81 | −105.74 | −256.96 | yes |
| 9.5 | 17.267 | 4.01 | −0.660 | 0.21i | 8.769 | 54.40 | 6.98 | −107.33 | −259.29 | yes |

Modes that are imaginary or under 0.1 THz are left out of the sums, and take their entropy with them. So the fit uses the longest run of volumes round the static one in which a real lowest mode keeps a third of its frequency, the share that is left out changes by under 0.05%, the cell relaxed, and the results lie on smooth curves.

The static energy is fitted by a third-order Birch–Murnaghan curve, which gives the calculated pressures within 0.01 GPa, and the phonons' free energy by a parabola, which misses it at 300 K by at most 0.017 meV per atom. Their sum F is least at the equilibrium volume. There B = V·∂²F/∂V², α = (∂s/∂V)/B with s the entropy, and Cp = Cv + T·V·B·α².

| T (K) | Volume (Å³/atom) | B (GPa) | α volume (10⁻⁶/K) | The same to first order | Cp (J/(K mol of atoms)) |
| --- | --- | --- | --- | --- | --- |
| 0 | 15.9031 | 13.4 | 0.0 | 0.0 | 0.000 |
| 50 | 15.9169 | 13.0 | 45.1 | 18.0 | 5.872 |
| 75 | 15.9383 | 12.7 | 60.9 | 30.6 | 8.706 |
| 100 | 15.9649 | 12.4 | 71.1 | 37.8 | 11.132 |
| 125 | 15.9948 | 12.0 | 78.8 | 42.5 | 13.147 |
| 150 | 16.0278 | 11.7 | 85.3 | 45.8 | 14.821 |
| 200 | 16.1008 | 10.9 | 96.4 | 50.3 | 17.419 |
| 250 | 16.1825 | 10.2 | 106.6 | 53.0 | 19.307 |
| 300 | 16.2735 | 9.4 | 117.2 | 54.8 | 20.704 |
| 350 | 16.3738 | 8.5 | 128.8 | 56.1 | 21.763 |
| 400 | 16.4851 | 7.7 | 142.6 | none | 22.595 |
| 450 | 16.6098 | 6.8 | 160.0 | none | 23.281 |
| 500 | 16.7524 | 5.8 | 183.7 | none | 23.890 |
| 600 | 17.1348 | 3.4 | 290.8 | none | 25.261 |

By 700 K the least free energy has left the volumes in the fit, and no value is given.

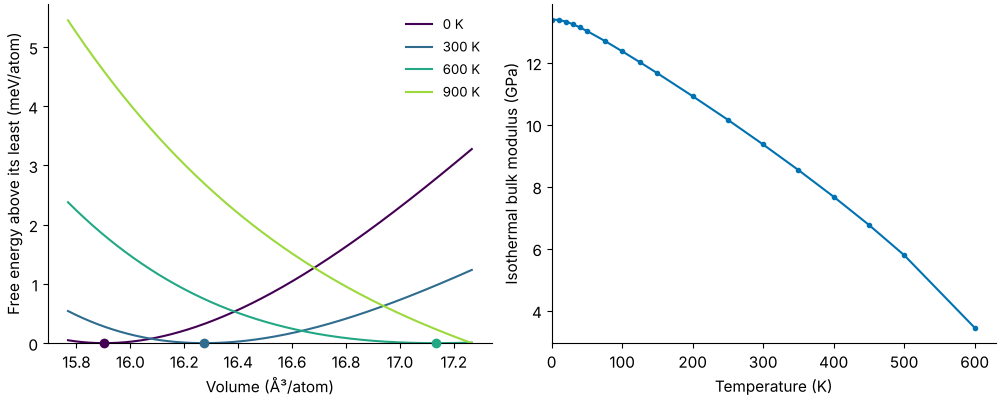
The fitted quasi-harmonic free energy of S38 against volume, each curve measured from its own lowest value, with a dot on each minimum that lies inside the range (left). The bulk modulus is the curvature at the minimum (right).

#### Error bars

The first-order calculation was repeated with a supercell of 1200 atoms, a mesh of 8×6×4 and strains of ±1.0%. Its lowest mode is 0.61i THz. At 300 K the two runs give the following.

| Run | α along a (10⁻⁶/K) | along b | along c | α volume | γ = αBV/Cv | Static B (GPa) | Cp (J/(K mol of atoms)) | Entropy (J/(K mol of atoms)) |
| --- | --- | --- | --- | --- | --- | --- | --- | --- |
| Main | −27.18 | 60.66 | 17.97 | 54.82 | 0.35 | 13.76 | 20.65 | 27.42 |
| Repeated | −0.23 | 39.70 | 46.46 | 89.51 | 0.57 | 13.57 | 20.71 | 27.25 |

The fit over volume was repeated without an outer volume.

| Fit | B (GPa) | α volume (10⁻⁶/K) |
| --- | --- | --- |
| All volumes | 9.36 | 117.17 |
| Without the largest | 9.38 | 116.88 |

| Value | Source | Arithmetic | Change |
| --- | --- | --- | --- |
| Volume expansion, first order (10⁻⁶/K) | supercell, mesh and strain | 89.51 − 54.82 | 34.69 |
| Volume expansion, first order (10⁻⁶/K) | the two theories | 117.17 − 54.82 | 62.35 |
| Volume expansion, quasi-harmonic over volume (10⁻⁶/K) | the two theories | 54.82 − 117.17 | −62.35 |
| Volume expansion, quasi-harmonic over volume (10⁻⁶/K) | the fit's range | 116.88 − 117.17 | −0.29 |
| Grüneisen parameter, αBV/Cv | supercell, mesh and strain | 0.57 − 0.35 | 0.22 |
| Grüneisen parameter, αBV/Cv | the two theories | 62.35 × 0.0064, which is BV/Cv in 10⁶ K | 0.40 |
| Cp (J/(K mol of atoms)) | supercell, mesh and strain | 20.71 − 20.65 | 0.06 |
| Cp (J/(K mol of atoms)) | the expansion's bar | 2 × 71.35/126.21 × 0.37, which is Cp − Cv; 126.21 is the sum of the principal expansions without their signs | 0.42 |
| Vibrational entropy (J/(K mol of atoms)) | supercell, mesh and strain | 27.25 − 27.42 | −0.17 |
| Static bulk modulus (GPa) | supercell, mesh and strain | 13.57 − 13.76 | −0.19 |
| Bulk modulus, quasi-harmonic over volume (GPa) | the fit's range | 9.38 − 9.36 | 0.02 |

A value's bar is the root of the sum of the squares of its changes, and at least one in the last place that is printed.

### The polymorph's values

| At 300 K | Value | Error bar | The bar covers |
| --- | --- | --- | --- |
| Volume expansion, first order (10⁻⁶/K) | 54.8 | ±71.4 | supercell, mesh and strain; the two theories |
| Volume expansion, quasi-harmonic over volume (10⁻⁶/K) | 117.2 | ±62.4 | the two theories; the fit's range |
| Grüneisen parameter, αBV/Cv | 0.35 | ±0.46 | supercell, mesh and strain; the two theories |
| Cp (J/(K mol of atoms)) | 20.65 | ±0.42 | supercell, mesh and strain; the expansion's bar |
| Vibrational entropy (J/(K mol of atoms)) | 27.42 | ±0.17 | supercell, mesh and strain |
| Static bulk modulus (GPa) | 13.8 | ±0.2 | supercell, mesh and strain |
| Bulk modulus, quasi-harmonic over volume (GPa) | 9.4 | ±0.1 | the fit's range |
| Cp (J/(g K)) | 0.473 | ±0.010 | supercell, mesh and strain; the expansion's bar |
| Debye temperature of the hot limit, from the mean square frequency (K) | 686 | not calculated | nothing |

The linear expansion of S38 at 300 K, to first order and in 10⁻⁶/K, is:

| Run | Along a | Along b | Along c | Least principal value | Middle | Greatest |
| --- | --- | --- | --- | --- | --- | --- |
| Main | −27.2 | 60.7 | 18.0 | −34.1 | −1.6 | 90.5 |
| Repeated with other settings | −0.2 | 39.7 | 46.5 | −11.6 | 2.6 | 98.4 |

As a test, six supercells were drawn from the harmonic phonons' own distribution of displacements, with zero-point motion. This is the rms force that the harmonic constants miss in them, as a share of the whole, at the first of 100, 300 and 600 K where it passes 40%. The test's supercell is smaller than the phonons', and has harmonic constants of its own. A large share need not shift an element's mean frequency much.

| T (K) | All atoms of S38 | F | Ge | Sb | Bi |
| --- | --- | --- | --- | --- | --- |
| 300 | 55% | 62% | 40% | 39% | 45% |

No bar covers anharmonicity beyond the quasi-harmonic level or the functional's error. Even at 100 K the two routes give 37.8 and 71.1 × 10⁻⁶/K for S38, so their difference may be partly numerical. With the force constants interpolated between the supercell's own wave vectors, S38 has imaginary modes down to 0.30i THz, which are left out of any sum that meets them. At q = (−4/9, −1/3, −1/9) in the conventional cell's reciprocal axes, interpolation gives 0.30i THz, and a supercell that holds that wave vector gives 0.13 THz. So that mode is an artefact of the interpolation. False softness tends to overstate the atoms' thermal motion, and makes other values that hang on the lowest modes less sure. In S38 55% of the rms force at 300 K isn't harmonic, so its values at that temperature and above are rough. No separate long-range electric term is added to the phonons, so the splitting of longitudinal from transverse optical modes is missing at Γ and rough near it. Values above room temperature assume that the phase survives.



## Inelastic neutron scattering of polymorph S38

The phonons here are calculated in the learned interatomic potential that was used for the structure search.

A neutron that creates a phonon loses that phonon's energy, so the scattering at each momentum transfer Q maps the spectrum. For one mode of angular frequency ω and eigenvector e, the strength is |Σ b·exp(−Q·U·Q/2)·(Q·e)/√m|²·(n + 1)·ħ/(2ω). Σ runs over the primitive cell's N atoms, b is the natural element's coherent scattering length in pymatgen's table, U the atom's mean square displacement, m its mass and n the mode's occupation. The dynamical matrix is taken at Q with the atoms' positions in its phases, so e already holds the phase factor through which the atoms interfere. S(Q, E) is the sum of the strengths in an energy bin, averaged over the directions of Q, and divided by N and by the bin's width. Modes under 0.1 THz are left out.

### Polymorph S38

The phonons are the learned potential's, from a supercell of 2600 atoms. In each of 40 shells of Q, 0.25 1/Å thick, 100 vectors were drawn at random. The table gives S(Q, E) in thousandths of fm² per meV and atom, averaged over ranges of Q in 1/Å. Empty rows are skipped. Below the optical modes the scattering comes from few of the vectors, and is the least sure. Warming fills the low modes, but its thermal factor also weakens every one-phonon line, so the warm spectrum can lie under the cold one at high energies.

| Energy (meV) | 20 K, Q 0 to 2 | 20 K, Q 2 to 4 | 20 K, Q 4 to 6 | 20 K, Q 6 to 8 | 20 K, Q 8 to 10 | 300 K, Q 2 to 10 |
| --- | --- | --- | --- | --- | --- | --- |
| 0.0 to 2.6 | 9.6 | 134.1 | 321.2 | 511.8 | 626.1 | 881.3 |
| 2.6 to 5.2 | 11.0 | 106.1 | 265.3 | 388.8 | 500.6 | 363.7 |
| 5.2 to 7.8 | 6.0 | 59.6 | 150.2 | 237.8 | 298.1 | 183.4 |
| 7.8 to 10.4 | 5.2 | 55.4 | 139.9 | 222.2 | 281.2 | 140.0 |
| 10.4 to 13.0 | 4.2 | 52.2 | 126.4 | 198.8 | 257.8 | 100.8 |
| 13.0 to 15.6 | 3.0 | 34.7 | 81.4 | 132.7 | 173.6 | 66.5 |
| 15.6 to 18.2 | 1.9 | 17.4 | 44.1 | 72.7 | 96.1 | 36.3 |
| 18.2 to 20.8 | 0.8 | 10.1 | 24.8 | 41.5 | 57.2 | 19.3 |
| 20.8 to 23.4 | 1.8 | 22.7 | 54.2 | 86.7 | 110.8 | 24.8 |
| 23.4 to 26.0 | 1.8 | 18.3 | 42.7 | 69.2 | 89.4 | 21.0 |
| 26.0 to 28.6 | 2.5 | 19.1 | 45.3 | 76.9 | 97.7 | 22.2 |
| 28.6 to 31.2 | 1.1 | 9.1 | 22.6 | 36.8 | 52.8 | 12.7 |
| 31.2 to 33.8 | 2.3 | 13.5 | 32.0 | 52.6 | 66.6 | 11.2 |
| 33.8 to 36.4 | 4.0 | 18.4 | 44.3 | 74.6 | 100.7 | 16.4 |
| 36.4 to 39.0 | 3.9 | 15.7 | 37.2 | 66.1 | 86.5 | 15.4 |
| 39.0 to 41.6 | 2.3 | 8.6 | 22.0 | 40.6 | 55.2 | 11.1 |
| 41.6 to 44.2 | 0.8 | 3.6 | 9.4 | 17.3 | 23.3 | 5.5 |
| 44.2 to 46.8 | 0.4 | 3.0 | 7.1 | 13.6 | 19.3 | 4.8 |
| 46.8 to 49.4 | 0.5 | 3.4 | 8.9 | 14.5 | 21.0 | 5.3 |
| 49.4 to 52.0 | 0.3 | 1.9 | 4.4 | 7.8 | 11.3 | 2.7 |
| 52.0 to 54.6 | 0.2 | 1.5 | 4.2 | 6.9 | 10.0 | 2.3 |
| 54.6 to 57.2 | 0.5 | 3.6 | 9.4 | 14.9 | 23.1 | 5.3 |
| 57.2 to 59.8 | 0.2 | 1.0 | 2.6 | 4.8 | 6.5 | 1.5 |
| 59.8 to 62.4 | 0.1 | 0.6 | 1.8 | 3.4 | 4.2 | 1.0 |
| 62.4 to 65.0 | 0.1 | 1.5 | 4.0 | 6.4 | 8.7 | 1.3 |
| 65.0 to 67.6 | 0.3 | 3.4 | 8.9 | 14.5 | 20.6 | 3.8 |
| 67.6 to 70.2 | 0.2 | 2.1 | 5.1 | 9.1 | 12.2 | 2.4 |
| 70.2 to 72.8 | 0.4 | 2.1 | 5.4 | 8.5 | 12.9 | 2.5 |
| 72.8 to 75.4 | 0.2 | 0.9 | 2.5 | 4.2 | 6.0 | 1.1 |
| 75.4 to 78.0 | 0.6 | 2.3 | 5.6 | 9.4 | 14.2 | 2.6 |
| 78.0 to 80.6 | 0.6 | 2.2 | 5.7 | 9.6 | 15.4 | 2.6 |
| 80.6 to 83.2 | 0.5 | 2.0 | 5.3 | 9.3 | 14.1 | 2.2 |
| 83.2 to 85.8 | 0.7 | 3.0 | 7.4 | 11.9 | 17.9 | 2.4 |
| 85.8 to 88.4 | 0.8 | 4.0 | 9.5 | 15.0 | 21.8 | 3.0 |
| 88.4 to 91.0 | 0.4 | 2.1 | 4.8 | 7.8 | 11.0 | 1.3 |
| 91.0 to 93.6 | 0.4 | 2.1 | 4.4 | 8.1 | 11.1 | 1.6 |
| 93.6 to 96.2 | 0.0 | 0.0 | 0.1 | 0.2 | 0.3 | 0.0 |
| 98.8 to 101.4 | 0.1 | 1.1 | 2.0 | 3.8 | 4.3 | 0.5 |
| 101.4 to 104.0 | 0.0 | 0.1 | 0.2 | 0.4 | 0.6 | 0.1 |
| 104.0 to 106.6 | 0.1 | 0.8 | 1.5 | 3.2 | 3.4 | 0.4 |

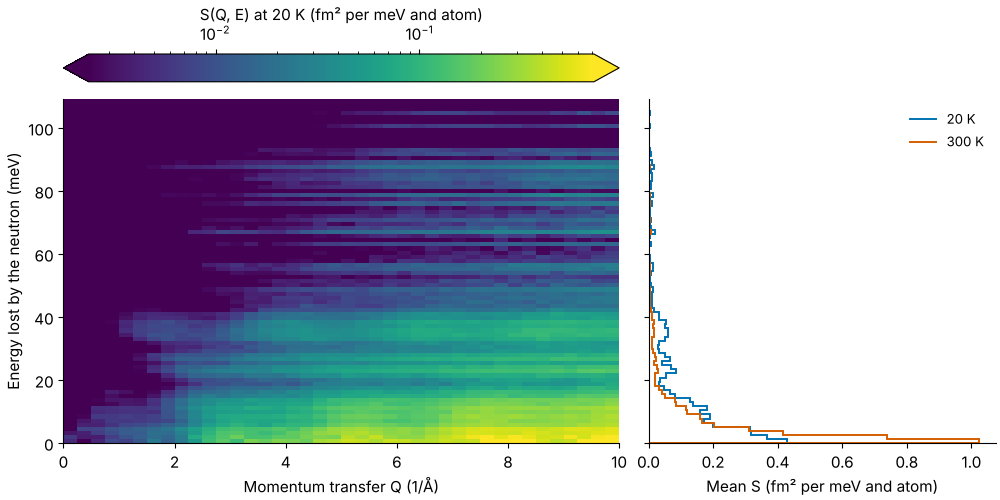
The coherent one-phonon scattering by a powder of S38 at 20 K (left, on a logarithmic scale), and its mean over Q from 2 to 10 1/Å at two temperatures (right). The speckle comes from sampling 100 vectors in each shell of Q.

These are the peaks of the mean spectrum at 20 K. A peak is a bin, 1.30 meV wide, that stands over three combined standard errors above the dip between it and any higher one. The search starts after the first bin that lies wholly above 0.1 THz, and at most the ten highest are listed. The spectrum is highest at 2.0 meV, with S = 0.3673 ±0.0098, but that bin doesn't pass this test, so the table omits it.

| Energy (meV) | THz | S (fm² per meV and atom) | Standard error of S over ten batches of directions |
| --- | --- | --- | --- |
| 8.5 | 2.04 | 0.1892 | ±0.0014 |
| 11.1 | 2.67 | 0.1799 | ±0.0017 |
| 22.8 | 5.50 | 0.0837 | ±0.0007 |
| 26.7 | 6.44 | 0.0672 | ±0.0009 |
| 34.5 | 8.33 | 0.0599 | ±0.0005 |
| 38.4 | 9.27 | 0.0530 | ±0.0006 |
| 48.8 | 11.79 | 0.0137 | ±0.0002 |
| 67.0 | 16.19 | 0.0196 | ±0.0002 |
| 78.7 | 19.02 | 0.0149 | ±0.0002 |
| 87.8 | 21.22 | 0.0182 | ±0.0002 |

### Limits

As a test, six supercells were drawn from the harmonic phonons' own distribution of displacements, with zero-point motion. This is the rms force that the harmonic constants miss in them, as a share of the whole, at the first of 100, 300 and 600 K where it passes 40%. The test's supercell is smaller than the phonons', and has harmonic constants of its own. A large share need not shift an element's mean frequency much.

| T (K) | All atoms of S38 | F | Ge | Sb | Bi |
| --- | --- | --- | --- | --- | --- |
| 300 | 55% | 62% | 40% | 39% | 45% |

The bars cover the sampling alone. Incoherent scattering, absorption, scattering by several phonons and the modes' widths are left out, as is which Q and E an instrument can reach. With the force constants interpolated between the supercell's own wave vectors, S38 has imaginary modes down to 0.30i THz, which are left out of any sum that meets them. At q = (−4/9, −1/3, −1/9) in the conventional cell's reciprocal axes, interpolation gives 0.30i THz, and a supercell that holds that wave vector gives 0.13 THz. So that mode is an artefact of the interpolation. False softness tends to overstate the atoms' thermal motion, and makes other values that hang on the lowest modes less sure. In S38 55% of the rms force at 300 K isn't harmonic, so its values at that temperature and above are rough. No separate long-range electric term is added to the phonons, so the splitting of longitudinal from transverse optical modes is missing at Γ and rough near it.

## Powder patterns and thermal motion of polymorph S38

DFT here is VASP in r²SCAN+rVV10.

The phonons here are calculated in the learned interatomic potential that was used for the structure search.

A powder pattern is how a laboratory would recognise the phase. The lines' places follow from the cell by Bragg's law, λ = 2d sin θ, and their strengths from the structure factor F = Σ f·exp(−2π² g·U·g)·exp(2πi g·r), summed over the atoms. Here g is the reciprocal vector of length 1/d, r an atom's place, U its tensor of mean square displacements, and f its scattering strength. For X-rays f starts at the atomic number and falls with sin θ/λ, and for neutrons it's a fixed length, which doesn't grow with the atomic number. Both come from standard tables for neutral, natural atoms. The wavelength is set to λ = 1.5406 Å (copper Kα₁) throughout.

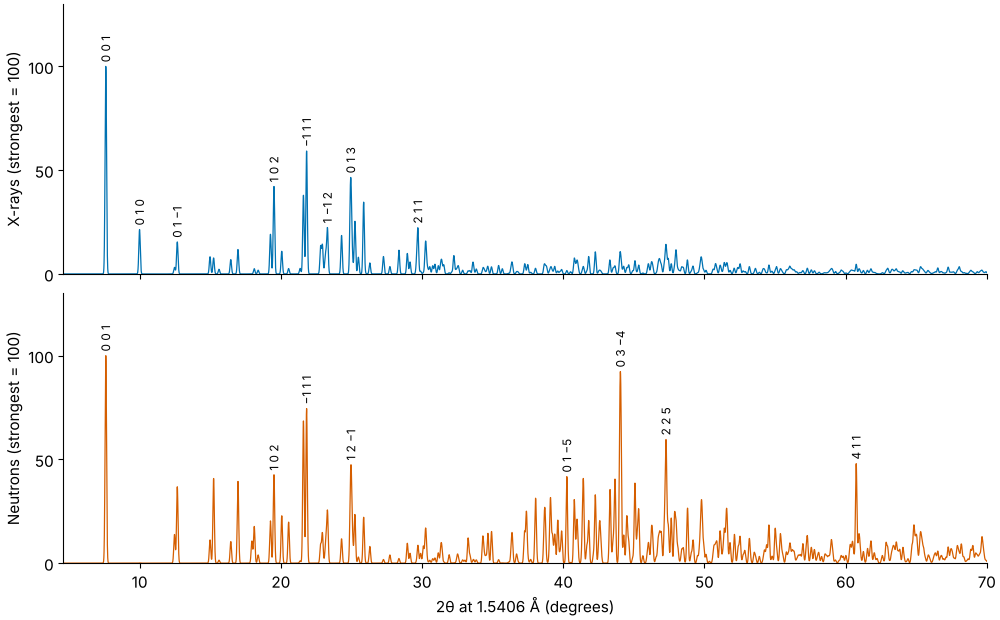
The calculated powder pattern of S38, for X-rays (top) and neutrons (bottom). Lines are given a full width of 0.12°, and some strong peaks are labelled, in the conventional cell of S38, by the reflection that adds the most at their top.

### Polymorph S38

DFT's static cell, in P1, has a = 6.146, b = 8.831 and c = 11.726 Å, with α = 85.8°, β = 80.3° and γ = 78.8°. The thermal strain comes from the learned potential's phonons in twelve strained cells. To first order it is the elastic compliance times Σ E·γ/V, where E is a mode's energy with its zero-point part, γ its Grüneisen tensor and V the volume. At 300 K that gives −0.73%, 1.95% and 0.66% along a, b and c. The cell then has a = 6.101, b = 9.004 and c = 11.804 Å, with α = 87.2°, β = 79.9° and γ = 79.3°, which is 2.0% larger in volume. The fractional coordinates are left as DFT's.

#### Thermal motion

An atom of mass m has U = Σ E·e·e*/(m·ω²), averaged over the mesh's wave vectors and summed over the branches, where E is a mode's energy with its zero-point part and e the atom's part of its eigenvector. These come from the learned potential's harmonic phonons, on a mesh of 10×8×6. A finite mesh misses a little of the longest waves' motion. At 300 K the distinct sites have the following, in Å², with B = 8π²U for the mean.

| Element and Wyckoff letter | x | y | z | Least U | Middle | Greatest | Mean U | B |
| --- | --- | --- | --- | --- | --- | --- | --- | --- |
| F a | 0.9977 | 0.7316 | 0.6445 | 0.0149 | 0.0302 | 0.0639 | 0.0363 | 2.87 |
| F a | 0.3951 | 0.7279 | 0.2090 | 0.0333 | 0.0427 | 0.1600 | 0.0787 | 6.21 |
| F a | 0.7501 | 0.9127 | 0.5044 | 0.0139 | 0.0232 | 0.0494 | 0.0288 | 2.28 |
| F a | 0.2153 | 0.7318 | 0.0131 | 0.0167 | 0.0624 | 0.3650 | 0.1480 | 11.69 |
| F a | 0.6853 | 0.2647 | 0.5364 | 0.0172 | 0.0232 | 0.0352 | 0.0252 | 1.99 |
| F a | 0.2928 | 0.1526 | 0.9448 | 0.0252 | 0.0346 | 0.1584 | 0.0727 | 5.74 |
| F a | 0.7263 | 0.6012 | 0.7917 | 0.0168 | 0.0474 | 0.0780 | 0.0474 | 3.74 |
| F a | 0.4885 | 0.3810 | 0.3672 | 0.0200 | 0.0438 | 0.0716 | 0.0451 | 3.56 |
| F a | 0.9344 | 0.3876 | 0.3554 | 0.0201 | 0.0523 | 0.0817 | 0.0514 | 4.06 |
| F a | 0.0522 | 0.0766 | 0.1491 | 0.0219 | 0.0816 | 0.1110 | 0.0715 | 5.64 |
| F a | 0.5343 | 0.9607 | 0.2989 | 0.0208 | 0.0675 | 0.1169 | 0.0684 | 5.40 |
| F a | 0.5668 | 0.9702 | 0.0730 | 0.0388 | 0.0637 | 0.1331 | 0.0785 | 6.20 |
| F a | 0.7641 | 0.3558 | 0.1318 | 0.0227 | 0.0614 | 0.2753 | 0.1198 | 9.46 |
| F a | 0.8681 | 0.7518 | 0.1832 | 0.0322 | 0.0511 | 0.1015 | 0.0616 | 4.86 |
| F a | 0.6742 | 0.6810 | 0.0124 | 0.0210 | 0.0584 | 0.0906 | 0.0567 | 4.48 |
| F a | 0.6373 | 0.6624 | 0.3832 | 0.0184 | 0.0497 | 0.0681 | 0.0454 | 3.58 |
| F a | 0.8363 | 0.5215 | 0.5614 | 0.0194 | 0.0273 | 0.0437 | 0.0301 | 2.38 |
| F a | 0.4943 | 0.4491 | 0.9515 | 0.0197 | 0.0355 | 0.2369 | 0.0974 | 7.69 |
| F a | 0.8622 | 0.1533 | 0.9622 | 0.0274 | 0.0344 | 0.2727 | 0.1115 | 8.81 |
| F a | 0.1914 | 0.2931 | 0.5690 | 0.0164 | 0.0232 | 0.0414 | 0.0270 | 2.13 |
| F a | 0.4938 | 0.8662 | 0.8515 | 0.0205 | 0.0438 | 0.1242 | 0.0628 | 4.96 |
| F a | 0.1313 | 0.7585 | 0.4252 | 0.0194 | 0.0324 | 0.0777 | 0.0432 | 3.41 |
| F a | 0.9241 | 0.0126 | 0.6595 | 0.0194 | 0.0258 | 0.0390 | 0.0281 | 2.22 |
| F a | 0.4193 | 0.3347 | 0.7585 | 0.0191 | 0.0281 | 0.0422 | 0.0298 | 2.35 |
| F a | 0.4611 | 0.0710 | 0.6720 | 0.0184 | 0.0254 | 0.0336 | 0.0258 | 2.04 |
| F a | 0.2852 | 0.6455 | 0.7976 | 0.0210 | 0.0349 | 0.0577 | 0.0378 | 2.99 |
| F a | 0.2144 | 0.3433 | 0.1243 | 0.0236 | 0.0848 | 0.1679 | 0.0921 | 7.27 |
| F a | 0.8685 | 0.2894 | 0.7503 | 0.0145 | 0.0265 | 0.0435 | 0.0282 | 2.22 |
| F a | 0.3169 | 0.8811 | 0.5675 | 0.0134 | 0.0190 | 0.0437 | 0.0254 | 2.00 |
| F a | 0.4072 | 0.5350 | 0.5634 | 0.0214 | 0.0233 | 0.0439 | 0.0295 | 2.33 |
| F a | 0.0852 | 0.0565 | 0.4489 | 0.0176 | 0.0236 | 0.0421 | 0.0278 | 2.19 |
| F a | 0.0237 | 0.4144 | 0.9270 | 0.0278 | 0.0305 | 0.0422 | 0.0335 | 2.64 |
| Ge a | 0.5976 | 0.8358 | 0.1841 | 0.0184 | 0.0493 | 0.0520 | 0.0399 | 3.15 |
| Ge a | 0.0319 | 0.8825 | 0.5370 | 0.0124 | 0.0144 | 0.0299 | 0.0189 | 1.49 |
| Sb a | 0.0316 | 0.2530 | 0.0492 | 0.0167 | 0.0237 | 0.0595 | 0.0333 | 2.63 |
| Sb a | 0.6700 | 0.4642 | 0.4527 | 0.0152 | 0.0214 | 0.0281 | 0.0216 | 1.70 |
| Sb a | 0.4730 | 0.6601 | 0.9102 | 0.0157 | 0.0196 | 0.0467 | 0.0274 | 2.16 |
| Bi a | 0.4309 | 0.0993 | 0.4886 | 0.0132 | 0.0154 | 0.0236 | 0.0174 | 1.38 |
| Bi a | 0.0908 | 0.4647 | 0.7074 | 0.0121 | 0.0139 | 0.0268 | 0.0176 | 1.39 |
| Bi a | 0.6377 | 0.1291 | 0.8067 | 0.0136 | 0.0198 | 0.0218 | 0.0184 | 1.45 |

| T (K) | Mean U of F | Mean U of Ge | Mean U of Sb | Mean U of Bi |
| --- | --- | --- | --- | --- |
| 0 | 0.0059 | 0.0023 | 0.0018 | 0.0012 |
| 100 | 0.0198 | 0.0102 | 0.0094 | 0.0061 |
| 200 | 0.0373 | 0.0197 | 0.0184 | 0.0119 |
| 300 | 0.0552 | 0.0294 | 0.0274 | 0.0178 |
| 400 | 0.0732 | 0.0391 | 0.0365 | 0.0237 |
| 600 | 0.1094 | 0.0585 | 0.0547 | 0.0355 |
| 900 | 0.1637 | 0.0877 | 0.0819 | 0.0532 |

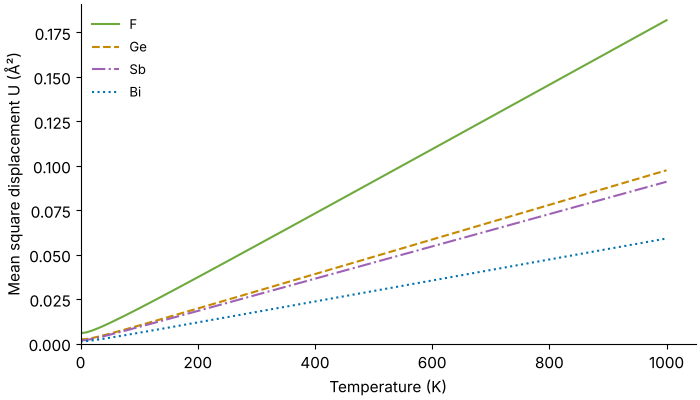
The harmonic mean square displacement along one direction in S38, averaged over directions and over each element's atoms. What remains at 0 K is zero-point motion.

#### The strongest X-ray line, worked through

For 0 0 1, d = 11.6192 Å, so 2θ = 7.60° and sin θ/λ = 0.0430 per Å. Each element's sum is over its atoms in the calculated cell of 40, and holds their phases and thermal factors.

| Element | f (electrons) | Sum, real part | Imaginary part |
| --- | --- | --- | --- |
| F | 8.86 | −0.960 | −1.740 |
| Ge | 31.46 | −0.568 | 0.683 |
| Sb | 50.19 | 0.840 | 0.062 |
| Bi | 82.02 | −0.911 | −1.824 |

Adding f times each sum gives |F| = 152.3 electrons. The line's strength is |F|² times the number of equivalent reflections, 2, times the Lorentz and polarisation factor (1 + cos²2θ)/(sin²θ·cos θ) = 452.1. Neutrons have the same form without the factor 1 + cos²2θ.

#### Lines

From 2θ = 3.1° to 70°, 421 distinct reflections reach 1% of the strongest for X-rays or for neutrons. These are the 150 strongest. Reflections that overlap are listed apart.

| h k l | d (Å) | 2θ (°) | Equivalents | X-ray F (electrons) | X-ray strength (strongest = 100) | Neutron F (fm) | Neutron strength (strongest = 100) |
| --- | --- | --- | --- | --- | --- | --- | --- |
| 0 0 1 | 11.6192 | 7.60 | 2 | 152.3 | 100.0 | 23.5 | 100.0 |
| 0 1 0 | 8.8446 | 9.99 | 2 | 92.7 | 21.4 | 1.1 | 0.1 |
| 0 1 1 | 7.0937 | 12.47 | 2 | 44.6 | 3.2 | 14.3 | 13.8 |
| 0 1 −1 | 6.9829 | 12.67 | 2 | 100.1 | 15.4 | 23.7 | 36.8 |
| 1 0 0 | 5.9073 | 14.99 | 2 | 87.1 | 8.3 | 15.4 | 11.2 |
| 0 0 2 | 5.8096 | 15.24 | 2 | 85.4 | 7.7 | 29.9 | 40.8 |
| 1 1 0 | 5.3826 | 16.46 | 2 | 87.4 | 6.9 | 16.3 | 10.4 |
| 1 1 1 | 5.2225 | 16.96 | 2 | 117.7 | 11.8 | 32.6 | 39.3 |
| 1 0 −1 | 4.9384 | 17.95 | 2 | 4.2 | 0.0 | 17.9 | 10.6 |
| 0 1 2 | 4.8925 | 18.12 | 2 | 58.5 | 2.5 | 23.3 | 17.6 |
| 1 1 −1 | 4.6038 | 19.26 | 2 | 170.9 | 19.1 | 26.6 | 20.3 |
| 1 −1 0 | 4.5471 | 19.51 | 2 | 117.6 | 8.8 | 11.8 | 3.9 |
| 1 0 2 | 4.5453 | 19.51 | 2 | 229.2 | 33.4 | 37.1 | 38.7 |
| 1 −1 1 | 4.4216 | 20.07 | 2 | 108.6 | 7.1 | 27.0 | 19.4 |
| 1 1 2 | 4.3182 | 20.55 | 2 | 67.5 | 2.6 | 27.9 | 19.7 |
| 0 2 −1 | 4.1108 | 21.60 | 2 | 271.0 | 37.9 | 54.5 | 68.4 |
| −1 1 1 | 4.0691 | 21.82 | 2 | 342.4 | 59.2 | 57.4 | 74.4 |
| 1 2 0 | 3.8943 | 22.82 | 2 | 168.0 | 13.0 | 20.4 | 8.7 |
| 0 0 3 | 3.8731 | 22.94 | 2 | 173.4 | 13.7 | 26.5 | 14.3 |
| 1 2 1 | 3.8413 | 23.14 | 2 | 111.4 | 5.5 | 13.0 | 3.4 |
| 1 0 −2 | 3.8302 | 23.20 | 2 | 123.7 | 6.8 | 21.1 | 8.9 |
| 1 −1 2 | 3.8139 | 23.30 | 2 | 219.7 | 21.2 | 34.9 | 24.2 |
| 1 1 −2 | 3.6598 | 24.30 | 2 | 214.3 | 18.5 | 25.3 | 11.7 |
| 0 1 3 | 3.5693 | 24.93 | 2 | 296.6 | 33.6 | 39.9 | 27.8 |
| 1 2 −1 | 3.5596 | 25.00 | 2 | 251.4 | 24.0 | 42.3 | 31.1 |
| 0 2 2 | 3.5468 | 25.09 | 2 | 106.7 | 4.3 | 22.2 | 8.5 |
| 0 1 −3 | 3.5267 | 25.23 | 2 | 31.7 | 0.4 | 18.8 | 6.0 |
| 1 0 3 | 3.5246 | 25.25 | 2 | 259.2 | 25.0 | 32.1 | 17.6 |
| 0 2 −2 | 3.4915 | 25.49 | 2 | 148.5 | 8.0 | 13.3 | 2.9 |
| 1 2 2 | 3.4418 | 25.87 | 2 | 312.7 | 34.6 | 36.8 | 22.1 |
| −1 1 2 | 3.3857 | 26.30 | 2 | 124.7 | 5.3 | 22.6 | 8.0 |
| 1 −2 0 | 3.2679 | 27.27 | 2 | 162.9 | 8.4 | 10.9 | 1.8 |
| 1 −1 3 | 3.1441 | 28.36 | 2 | 198.2 | 11.4 | 12.8 | 2.2 |
| −1 2 1 | 3.0809 | 28.96 | 2 | 188.3 | 9.9 | 27.0 | 9.6 |
| 1 2 −2 | 3.0611 | 29.15 | 2 | 144.9 | 5.8 | 19.1 | 4.7 |
| 1 0 −3 | 3.0132 | 29.62 | 2 | 151.4 | 6.1 | 7.8 | 0.8 |
| 2 1 1 | 3.0046 | 29.71 | 2 | 280.0 | 20.6 | 25.9 | 8.4 |
| 2 1 0 | 2.9675 | 30.09 | 2 | 45.0 | 0.5 | 25.7 | 8.1 |
| 2 0 0 | 2.9537 | 30.23 | 2 | 202.2 | 10.4 | 29.3 | 10.4 |
| 0 3 0 | 2.9482 | 30.29 | 2 | 178.2 | 8.0 | 26.5 | 8.4 |
| 0 3 −1 | 2.8466 | 31.40 | 2 | 150.0 | 5.3 | 23.0 | 6.0 |
| 0 1 4 | 2.7732 | 32.25 | 2 | 199.6 | 8.8 | 2.9 | 0.1 |
| 2 2 0 | 2.6913 | 33.26 | 2 | 83.7 | 1.4 | 34.4 | 12.0 |
| 0 3 −2 | 2.6119 | 34.31 | 2 | 41.0 | 0.3 | 35.5 | 12.0 |
| 2 1 3 | 2.5852 | 34.67 | 2 | 102.5 | 2.0 | 38.5 | 13.9 |
| 2 −1 2 | 2.5670 | 34.92 | 2 | 92.2 | 1.6 | 36.9 | 12.6 |
| 2 0 −2 | 2.4692 | 36.36 | 2 | 113.7 | 2.2 | 26.5 | 6.0 |
| 1 3 −2 | 2.4667 | 36.39 | 2 | 84.9 | 1.2 | 26.8 | 6.2 |
| 1 3 3 | 2.4118 | 37.25 | 2 | 94.2 | 1.4 | 38.3 | 12.0 |
| 2 2 3 | 2.4030 | 37.39 | 2 | 74.0 | 0.9 | 49.2 | 19.8 |
| 0 3 3 | 2.3646 | 38.02 | 2 | 114.9 | 2.0 | 48.1 | 18.3 |
| 2 −1 3 | 2.3621 | 38.07 | 2 | 75.2 | 0.9 | 44.5 | 15.6 |
| 0 3 −3 | 2.3276 | 38.65 | 2 | 154.5 | 3.5 | 43.7 | 14.7 |
| 0 0 5 | 2.3238 | 38.72 | 2 | 61.0 | 0.6 | 42.3 | 13.7 |
| 2 3 0 | 2.3055 | 39.04 | 2 | 95.8 | 1.3 | 28.4 | 6.1 |
| 2 2 −2 | 2.3019 | 39.10 | 2 | 77.4 | 0.9 | 60.0 | 27.1 |
| −2 1 2 | 2.2941 | 39.24 | 2 | 88.5 | 1.1 | 41.5 | 12.8 |
| 2 1 4 | 2.2865 | 39.38 | 2 | 118.7 | 2.0 | 27.6 | 5.7 |
| 2 −2 1 | 2.2844 | 39.41 | 2 | 114.4 | 1.9 | 35.1 | 9.1 |
| 1 1 5 | 2.2739 | 39.60 | 2 | 78.6 | 0.9 | 32.2 | 7.6 |
| 2 0 4 | 2.2726 | 39.63 | 2 | 33.8 | 0.2 | 37.4 | 10.3 |
| 2 3 2 | 2.2583 | 39.89 | 2 | 122.7 | 2.1 | 45.2 | 14.8 |
| 0 1 −5 | 2.2386 | 40.25 | 2 | 109.9 | 1.6 | 76.4 | 41.6 |
| 2 −2 2 | 2.2108 | 40.78 | 2 | 211.0 | 5.9 | 62.2 | 27.0 |
| 2 3 −1 | 2.2013 | 40.97 | 2 | 177.7 | 4.1 | 45.9 | 14.6 |
| −2 2 1 | 2.1816 | 41.35 | 2 | 92.6 | 1.1 | 39.0 | 10.3 |
| 2 1 −3 | 2.1779 | 41.43 | 2 | 48.3 | 0.3 | 48.8 | 16.1 |
| 2 0 −3 | 2.1774 | 41.44 | 2 | 139.3 | 2.5 | 52.0 | 18.3 |
| 0 4 −1 | 2.1657 | 41.67 | 2 | 99.7 | 1.2 | 34.3 | 7.9 |
| 2 2 4 | 2.1591 | 41.80 | 2 | 258.8 | 8.4 | 55.1 | 20.3 |
| 1 4 −1 | 2.1363 | 42.27 | 2 | 237.7 | 6.9 | 62.7 | 25.8 |
| 1 −3 3 | 2.1360 | 42.28 | 2 | 176.4 | 3.8 | 32.7 | 7.0 |
| 2 −1 4 | 2.1247 | 42.51 | 2 | 95.5 | 1.1 | 33.3 | 7.2 |
| 2 3 3 | 2.1210 | 42.59 | 2 | 97.6 | 1.1 | 50.2 | 16.3 |
| −1 2 4 | 2.0880 | 43.30 | 2 | 231.4 | 6.2 | 52.6 | 17.4 |
| 0 3 4 | 2.0863 | 43.34 | 2 | 80.1 | 0.7 | 57.3 | 20.5 |
| 0 4 2 | 2.0778 | 43.52 | 2 | 142.9 | 2.3 | 38.0 | 9.0 |
| 0 2 5 | 2.0711 | 43.67 | 2 | 172.4 | 3.4 | 78.9 | 38.5 |
| −2 1 3 | 2.0558 | 44.01 | 2 | 248.9 | 6.9 | 74.4 | 33.8 |
| 0 4 −2 | 2.0554 | 44.02 | 2 | 97.9 | 1.1 | 63.8 | 24.8 |
| 0 3 −4 | 2.0525 | 44.09 | 2 | 226.0 | 5.7 | 97.5 | 57.9 |
| 2 3 −2 | 2.0437 | 44.29 | 2 | 171.2 | 3.2 | 44.4 | 11.9 |
| −2 2 2 | 2.0346 | 44.49 | 2 | 152.4 | 2.5 | 55.9 | 18.7 |
| 3 1 1 | 2.0320 | 44.55 | 2 | 87.8 | 0.8 | 33.8 | 6.8 |
| −1 3 3 | 2.0282 | 44.64 | 2 | 196.5 | 4.2 | 39.2 | 9.2 |
| 1 4 −2 | 2.0099 | 45.07 | 2 | 185.4 | 3.6 | 65.6 | 25.2 |
| 2 1 5 | 2.0091 | 45.09 | 2 | 165.1 | 2.9 | 48.8 | 13.9 |
| 3 1 2 | 2.0029 | 45.24 | 2 | 84.9 | 0.8 | 44.1 | 11.3 |
| 2 0 5 | 1.9984 | 45.34 | 2 | 168.8 | 3.0 | 54.4 | 17.1 |
| 3 0 1 | 1.9980 | 45.35 | 2 | 109.3 | 1.2 | 33.9 | 6.7 |
| 2 4 1 | 1.9611 | 46.26 | 2 | 204.0 | 4.1 | 49.8 | 13.9 |
| 1 −4 0 | 1.9578 | 46.34 | 2 | 179.8 | 3.2 | 41.5 | 9.6 |
| 1 3 −4 | 1.9425 | 46.73 | 2 | 188.1 | 3.4 | 41.0 | 9.3 |
| 3 2 2 | 1.9382 | 46.84 | 2 | 213.0 | 4.4 | 45.0 | 11.1 |
| 0 4 3 | 1.9339 | 46.95 | 2 | 179.8 | 3.1 | 38.1 | 7.9 |
| 1 1 6 | 1.9258 | 47.15 | 2 | 196.9 | 3.7 | 37.7 | 7.7 |
| 2 −3 1 | 1.9256 | 47.16 | 2 | 58.9 | 0.3 | 36.9 | 7.4 |
| 2 2 5 | 1.9222 | 47.25 | 2 | 267.9 | 6.8 | 69.0 | 25.7 |
| 2 4 2 | 1.9206 | 47.29 | 2 | 198.1 | 3.7 | 48.0 | 12.4 |
| 3 1 3 | 1.9204 | 47.30 | 2 | 173.7 | 2.8 | 58.9 | 18.7 |
| 2 −3 0 | 1.9202 | 47.30 | 2 | 138.1 | 1.8 | 34.9 | 6.6 |
| 2 1 −4 | 1.9144 | 47.45 | 2 | 217.9 | 4.5 | 44.7 | 10.7 |
| 2 −2 4 | 1.9070 | 47.65 | 2 | 120.8 | 1.4 | 35.9 | 6.8 |
| 0 4 −3 | 1.9069 | 47.65 | 2 | 195.5 | 3.5 | 52.8 | 14.9 |
| 0 1 6 | 1.8982 | 47.88 | 2 | 177.9 | 2.9 | 64.6 | 22.0 |
| 2 −1 5 | 1.8945 | 47.98 | 2 | 218.6 | 4.4 | 35.3 | 6.5 |
| 1 3 5 | 1.8944 | 47.98 | 2 | 242.0 | 5.4 | 38.8 | 7.9 |
| 3 −1 1 | 1.8753 | 48.51 | 2 | 180.3 | 2.9 | 36.4 | 6.8 |
| −2 3 1 | 1.8648 | 48.80 | 2 | 201.4 | 3.6 | 40.9 | 8.6 |
| 3 2 3 | 1.8641 | 48.82 | 2 | 94.2 | 0.8 | 38.5 | 7.6 |
| −2 2 3 | 1.8638 | 48.82 | 2 | 87.2 | 0.7 | 36.0 | 6.6 |
| 3 −1 2 | 1.8503 | 49.20 | 2 | 184.6 | 2.9 | 45.3 | 10.3 |
| −2 1 4 | 1.8318 | 49.73 | 2 | 213.2 | 3.8 | 49.0 | 11.9 |
| 2 2 −4 | 1.8299 | 49.79 | 2 | 178.9 | 2.7 | 41.4 | 8.4 |
| −1 3 4 | 1.8290 | 49.82 | 2 | 154.3 | 2.0 | 48.4 | 11.5 |
| −1 2 5 | 1.8247 | 49.94 | 2 | 150.6 | 1.9 | 42.4 | 8.9 |
| 3 3 2 | 1.7998 | 50.68 | 2 | 91.6 | 0.7 | 37.6 | 6.8 |
| 3 1 −2 | 1.7966 | 50.78 | 2 | 226.2 | 4.1 | 37.3 | 6.6 |
| 2 −3 3 | 1.7929 | 50.89 | 2 | 104.4 | 0.9 | 39.2 | 7.3 |
| −3 1 1 | 1.7864 | 51.09 | 2 | 180.8 | 2.6 | 46.8 | 10.4 |
| 0 2 6 | 1.7846 | 51.14 | 2 | 145.4 | 1.7 | 37.4 | 6.6 |
| 3 0 4 | 1.7757 | 51.42 | 2 | 214.3 | 3.6 | 48.0 | 10.8 |
| −2 3 2 | 1.7713 | 51.55 | 2 | 196.4 | 3.0 | 62.7 | 18.4 |
| 0 5 0 | 1.7689 | 51.63 | 2 | 202.8 | 3.2 | 46.8 | 10.2 |
| 0 2 −6 | 1.7634 | 51.80 | 2 | 118.8 | 1.1 | 41.7 | 8.0 |
| 0 5 1 | 1.7530 | 52.13 | 2 | 118.4 | 1.1 | 50.3 | 11.6 |
| 0 5 −1 | 1.7445 | 52.41 | 2 | 123.7 | 1.1 | 35.1 | 5.6 |
| 3 3 3 | 1.7408 | 52.53 | 2 | 161.0 | 1.9 | 35.3 | 5.6 |
| 2 4 4 | 1.7209 | 53.18 | 2 | 173.8 | 2.2 | 41.5 | 7.6 |
| 0 5 −2 | 1.6846 | 54.42 | 2 | 42.3 | 0.1 | 37.2 | 5.9 |
| 2 −3 4 | 1.6807 | 54.56 | 2 | 160.4 | 1.8 | 46.4 | 9.2 |
| 1 3 6 | 1.6802 | 54.58 | 2 | 194.7 | 2.6 | 46.9 | 9.4 |
| 3 1 5 | 1.6681 | 55.01 | 2 | 93.6 | 0.6 | 53.8 | 12.2 |
| 2 4 −3 | 1.6578 | 55.38 | 2 | 179.3 | 2.1 | 55.6 | 12.8 |
| −3 2 1 | 1.6392 | 56.06 | 2 | 175.7 | 2.0 | 44.0 | 7.9 |
| 0 4 5 | 1.6151 | 56.97 | 2 | 100.1 | 0.6 | 42.6 | 7.2 |
| 0 3 −6 | 1.6066 | 57.30 | 2 | 175.8 | 1.9 | 47.8 | 9.0 |
| 4 1 1 | 1.5234 | 60.75 | 2 | 294.2 | 4.6 | 114.8 | 47.4 |
| 4 1 2 | 1.5196 | 60.92 | 2 | 114.5 | 0.7 | 44.7 | 7.1 |
| 1 1 −7 | 1.5175 | 61.01 | 2 | 127.7 | 0.9 | 41.2 | 6.1 |
| 0 5 −4 | 1.5000 | 61.80 | 2 | 190.5 | 1.9 | 46.4 | 7.6 |
| 1 5 −4 | 1.4772 | 62.86 | 2 | 138.3 | 0.9 | 48.6 | 8.1 |
| 1 2 −7 | 1.4619 | 63.60 | 2 | 191.0 | 1.8 | 49.8 | 8.4 |
| 0 0 8 | 1.4524 | 64.06 | 2 | 111.7 | 0.6 | 43.0 | 6.2 |
| 3 3 6 | 1.4394 | 64.71 | 2 | 110.6 | 0.6 | 47.3 | 7.3 |
| 2 −3 6 | 1.4369 | 64.83 | 2 | 139.0 | 0.9 | 56.7 | 10.5 |
| 4 3 0 | 1.4279 | 65.29 | 2 | 221.2 | 2.2 | 54.6 | 9.6 |
| −3 2 4 | 1.3790 | 67.92 | 2 | 174.8 | 1.3 | 42.9 | 5.6 |
| 2 5 −4 | 1.3744 | 68.17 | 2 | 127.4 | 0.7 | 43.1 | 5.7 |
| −1 6 1 | 1.3598 | 69.01 | 2 | 119.5 | 0.6 | 47.1 | 6.7 |

### Limits

As a test, six supercells were drawn from the harmonic phonons' own distribution of displacements, with zero-point motion. This is the rms force that the harmonic constants miss in them, as a share of the whole, at the first of 100, 300 and 600 K where it passes 40%. The test's supercell is smaller than the phonons', and has harmonic constants of its own. A large share need not shift an element's mean frequency much.

| T (K) | All atoms of S38 | F | Ge | Sb | Bi |
| --- | --- | --- | --- | --- | --- |
| 300 | 55% | 62% | 40% | 39% | 45% |

Texture, absorption, anomalous scattering and diffuse scattering are left out. With the force constants interpolated between the supercell's own wave vectors, S38 has imaginary modes down to 0.30i THz, which are left out of any sum that meets them. At q = (−4/9, −1/3, −1/9) in the conventional cell's reciprocal axes, interpolation gives 0.30i THz, and a supercell that holds that wave vector gives 0.13 THz. So that mode is an artefact of the interpolation. False softness tends to overstate the atoms' thermal motion, and makes other values that hang on the lowest modes less sure. In S38 55% of the rms force at 300 K isn't harmonic, so its values at that temperature and above are rough. No separate long-range electric term is added to the phonons, so the splitting of longitudinal from transverse optical modes is missing at Γ and rough near it.

## Local structure and the atoms' vibrations of polymorph S38

The phonons here are calculated in the learned interatomic potential that was used for the structure search.

Total scattering and X-ray absorption fine structure see distances between atoms, blurred by vibration. Neighbours tend to move together, so the blur is less than their separate motions would give. For two atoms joined by the unit vector d, the mean square relative displacement is σ² = d·U₁·d + d·U₂·d − 2⟨(d·u₁)(d·u₂)⟩, where U is an atom's own mean square displacement and the last term is summed over all the phonons with their phases.

### Polymorph S38

The phonons are the learned potential's, from a supercell of 2600 atoms and a mesh of 10×8×6 wave vectors. Distances are those of its static structure, with no thermal expansion.

#### Near contacts

Each row is a set of contacts that symmetry makes equal, in the first shell of its two elements. Two elements are listed if their shortest distance is within 1.25 times the larger of their nearest-neighbour distances. A shell ends at the widest gap in their distances that begins within 1.35 times the shortest. σ² is in Å². The last column is the share of the two atoms' separate motion at 300 K that their moving together removes.

| Pair | Length (Å) | In the primitive cell | σ² at 20 K | σ² at 100 K | σ² at 200 K | σ² at 300 K | σ² at 450 K | σ² at 600 K | Correlation |
| --- | --- | --- | --- | --- | --- | --- | --- | --- | --- |
| Ge–F | 1.664 | 1 | 0.0014 | 0.0014 | 0.0014 | 0.0014 | 0.0016 | 0.0018 | 99% |
| Ge–F | 1.664 | 1 | 0.0014 | 0.0014 | 0.0014 | 0.0014 | 0.0016 | 0.0018 | 99% |
| Ge–F | 1.683 | 1 | 0.0015 | 0.0015 | 0.0015 | 0.0015 | 0.0018 | 0.0020 | 98% |
| Ge–F | 1.708 | 1 | 0.0015 | 0.0015 | 0.0016 | 0.0017 | 0.0019 | 0.0022 | 96% |
| Ge–F | 1.718 | 1 | 0.0016 | 0.0016 | 0.0017 | 0.0018 | 0.0021 | 0.0025 | 96% |
| Ge–F | 1.760 | 1 | 0.0019 | 0.0019 | 0.0020 | 0.0022 | 0.0027 | 0.0033 | 96% |
| Ge–F | 1.783 | 1 | 0.0020 | 0.0020 | 0.0022 | 0.0024 | 0.0030 | 0.0037 | 91% |
| Ge–F | 1.827 | 1 | 0.0023 | 0.0024 | 0.0026 | 0.0031 | 0.0040 | 0.0050 | 93% |
| Ge–F | 1.842 | 1 | 0.0026 | 0.0027 | 0.0031 | 0.0038 | 0.0050 | 0.0064 | 91% |
| Ge–F | 1.843 | 1 | 0.0023 | 0.0024 | 0.0027 | 0.0032 | 0.0041 | 0.0052 | 88% |
| Sb–F | 1.841 | 1 | 0.0014 | 0.0014 | 0.0015 | 0.0016 | 0.0018 | 0.0021 | 96% |
| Sb–F | 1.841 | 1 | 0.0014 | 0.0015 | 0.0015 | 0.0016 | 0.0018 | 0.0021 | 98% |
| Sb–F | 1.845 | 1 | 0.0015 | 0.0015 | 0.0015 | 0.0016 | 0.0018 | 0.0022 | 97% |
| Sb–F | 1.845 | 1 | 0.0015 | 0.0015 | 0.0015 | 0.0016 | 0.0018 | 0.0022 | 98% |
| Sb–F | 1.846 | 1 | 0.0015 | 0.0015 | 0.0015 | 0.0016 | 0.0019 | 0.0022 | 97% |
| Sb–F | 1.857 | 1 | 0.0015 | 0.0015 | 0.0015 | 0.0016 | 0.0019 | 0.0023 | 98% |
| Sb–F | 1.861 | 1 | 0.0016 | 0.0016 | 0.0018 | 0.0020 | 0.0024 | 0.0029 | 98% |
| Sb–F | 1.870 | 1 | 0.0016 | 0.0016 | 0.0017 | 0.0018 | 0.0021 | 0.0026 | 95% |
| Sb–F | 1.877 | 1 | 0.0016 | 0.0016 | 0.0017 | 0.0019 | 0.0023 | 0.0028 | 95% |
| Sb–F | 1.896 | 1 | 0.0017 | 0.0018 | 0.0019 | 0.0021 | 0.0025 | 0.0031 | 95% |
| Sb–F | 1.900 | 1 | 0.0017 | 0.0018 | 0.0019 | 0.0021 | 0.0025 | 0.0031 | 98% |
| Sb–F | 1.904 | 1 | 0.0018 | 0.0018 | 0.0019 | 0.0021 | 0.0026 | 0.0032 | 95% |
| Sb–F | 1.905 | 1 | 0.0018 | 0.0018 | 0.0019 | 0.0022 | 0.0027 | 0.0033 | 95% |
| Sb–F | 1.910 | 1 | 0.0018 | 0.0018 | 0.0019 | 0.0021 | 0.0026 | 0.0032 | 94% |
| Sb–F | 1.914 | 1 | 0.0018 | 0.0019 | 0.0020 | 0.0022 | 0.0027 | 0.0033 | 97% |
| Sb–F | 1.928 | 1 | 0.0019 | 0.0019 | 0.0020 | 0.0023 | 0.0029 | 0.0035 | 95% |
| Sb–F | 1.929 | 1 | 0.0019 | 0.0020 | 0.0021 | 0.0024 | 0.0030 | 0.0038 | 96% |
| Sb–F | 1.929 | 1 | 0.0019 | 0.0020 | 0.0021 | 0.0025 | 0.0031 | 0.0038 | 96% |
| Bi–F | 2.118 | 1 | 0.0024 | 0.0026 | 0.0031 | 0.0039 | 0.0052 | 0.0067 | 91% |
| Bi–F | 2.145 | 1 | 0.0025 | 0.0028 | 0.0034 | 0.0044 | 0.0059 | 0.0076 | 90% |
| Bi–F | 2.161 | 1 | 0.0026 | 0.0029 | 0.0036 | 0.0046 | 0.0063 | 0.0081 | 86% |
| Bi–F | 2.169 | 1 | 0.0028 | 0.0031 | 0.0041 | 0.0053 | 0.0074 | 0.0096 | 82% |
| Bi–F | 2.178 | 1 | 0.0027 | 0.0031 | 0.0041 | 0.0053 | 0.0073 | 0.0095 | 85% |
| Bi–F | 2.213 | 1 | 0.0029 | 0.0033 | 0.0044 | 0.0058 | 0.0081 | 0.0105 | 83% |
| Bi–F | 2.217 | 1 | 0.0029 | 0.0033 | 0.0042 | 0.0056 | 0.0077 | 0.0100 | 86% |
| Bi–F | 2.220 | 1 | 0.0030 | 0.0037 | 0.0052 | 0.0069 | 0.0098 | 0.0127 | 75% |
| Bi–F | 2.262 | 1 | 0.0034 | 0.0048 | 0.0072 | 0.0100 | 0.0144 | 0.0190 | 77% |
| Bi–F | 2.327 | 1 | 0.0038 | 0.0045 | 0.0066 | 0.0090 | 0.0129 | 0.0169 | 73% |
| Bi–F | 2.342 | 1 | 0.0032 | 0.0039 | 0.0057 | 0.0078 | 0.0111 | 0.0145 | 79% |
| Bi–F | 2.369 | 1 | 0.0038 | 0.0055 | 0.0088 | 0.0123 | 0.0179 | 0.0236 | 74% |
| Bi–F | 2.405 | 1 | 0.0033 | 0.0047 | 0.0073 | 0.0102 | 0.0147 | 0.0193 | 68% |
| Bi–F | 2.426 | 1 | 0.0035 | 0.0051 | 0.0082 | 0.0115 | 0.0167 | 0.0220 | 68% |
| Bi–F | 2.431 | 1 | 0.0040 | 0.0074 | 0.0126 | 0.0182 | 0.0267 | 0.0353 | 70% |
| Bi–F | 2.478 | 1 | 0.0039 | 0.0064 | 0.0107 | 0.0153 | 0.0224 | 0.0296 | 67% |
| Bi–F | 2.481 | 1 | 0.0042 | 0.0055 | 0.0084 | 0.0117 | 0.0170 | 0.0224 | 63% |
| Bi–F | 2.509 | 1 | 0.0044 | 0.0075 | 0.0128 | 0.0183 | 0.0269 | 0.0356 | 67% |
| Bi–F | 2.511 | 1 | 0.0039 | 0.0071 | 0.0121 | 0.0174 | 0.0255 | 0.0337 | 61% |
| Bi–F | 2.521 | 1 | 0.0041 | 0.0066 | 0.0111 | 0.0158 | 0.0232 | 0.0306 | 60% |
| Bi–F | 2.584 | 1 | 0.0045 | 0.0078 | 0.0133 | 0.0191 | 0.0281 | 0.0372 | 50% |
| Bi–F | 2.621 | 1 | 0.0035 | 0.0058 | 0.0096 | 0.0138 | 0.0201 | 0.0265 | 62% |
| Bi–F | 2.660 | 1 | 0.0053 | 0.0131 | 0.0242 | 0.0355 | 0.0526 | 0.0699 | 43% |
| Bi–F | 2.844 | 1 | 0.0076 | 0.0142 | 0.0255 | 0.0373 | 0.0554 | 0.0735 | 49% |

Where a shell is narrow, a measurement sees its thermal σ² and the static variance of its lengths added together. By kind, and split at any gap of over 0.2 Å, these are:

| Pair | Contacts in the primitive cell | Mean length (Å) | Static variance (Å²) | Thermal σ² at 20 K (Å²) | At 300 K | Range of lengths (Å) | Range of σ² at 300 K |
| --- | --- | --- | --- | --- | --- | --- | --- |
| Ge–F | 10 | 1.749 | 0.0046 | 0.0018 | 0.0023 | 1.664 to 1.843 | 0.0014 to 0.0038 |
| Sb–F | 18 | 1.883 | 0.0010 | 0.0017 | 0.0020 | 1.841 to 1.929 | 0.0016 to 0.0025 |
| Bi–F | 24 | 2.383 | 0.0345 | 0.0037 | 0.0127 | 2.118 to 2.844 | 0.0039 to 0.0373 |

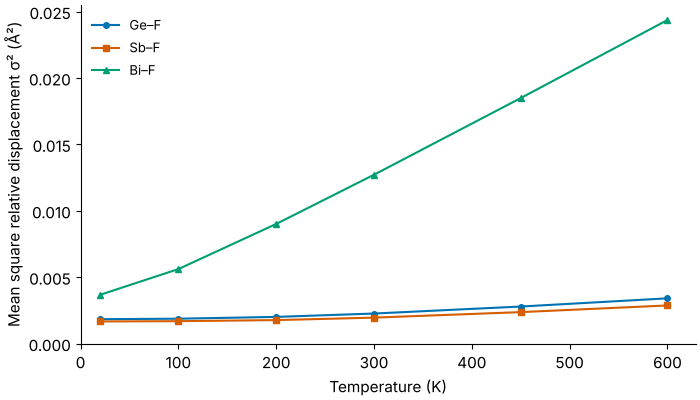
The mean σ² of each kind of near contact in S38. A stiff bond has a small value that rises slowly.

#### Pair distribution

Every pair within 13.5 Å adds a Gaussian of variance σ² at its distance. With ρᵢⱼ(r) the pairs of two elements per Å and per atom, each counted from both of its atoms, ρ the atoms per Å³ and w an element's weight, G(r) = Σ wᵢ·wⱼ·ρᵢⱼ(r)/(⟨w⟩²·r) − 4πr·ρ. Here ρ = 1/15.769. For X-rays w is taken as the atomic number, and for neutrons it is the natural element's scattering length in pymatgen's table. At 300 K, in 1/Å²:

| r (Å) | X-rays | neutrons |
| --- | --- | --- |
| 1.20 | −0.96 | −0.96 |
| 1.30 | −1.04 | −1.04 |
| 1.40 | −1.12 | −1.12 |
| 1.50 | −1.20 | −1.19 |
| 1.60 | −1.11 | −1.01 |
| 1.70 | −0.21 | 0.47 |
| 1.80 | 0.88 | 0.81 |
| 1.90 | 2.73 | 1.60 |
| 2.00 | −0.93 | −1.13 |
| 2.10 | −0.24 | −0.74 |
| 2.20 | 0.52 | −0.25 |
| 2.30 | −0.01 | −0.45 |
| 2.40 | 0.01 | 0.16 |
| 2.50 | 0.13 | 1.54 |
| 2.60 | 0.03 | 2.82 |
| 2.70 | −0.45 | 2.62 |
| 2.80 | −1.10 | 1.18 |
| 2.90 | −1.59 | −0.13 |
| 3.00 | −1.87 | −0.83 |
| 3.10 | −2.01 | −1.18 |
| 3.20 | −2.00 | −1.35 |
| 3.30 | −1.44 | −1.28 |
| 3.40 | −1.72 | −1.33 |
| 3.50 | −1.87 | −1.20 |
| 3.60 | −1.50 | −0.93 |
| 3.70 | −0.79 | −0.44 |
| 3.80 | −0.32 | −0.18 |
| 3.90 | −0.17 | −0.41 |
| 4.00 | 0.45 | −0.18 |
| 4.10 | 2.56 | 0.21 |
| 4.20 | 5.44 | 0.64 |
| 4.30 | 6.11 | 0.86 |
| 4.40 | 3.49 | 0.67 |
| 4.50 | 0.75 | 0.42 |
| 4.60 | 0.11 | 0.40 |
| 4.70 | 0.16 | 0.44 |
| 4.80 | 0.28 | 0.47 |
| 4.90 | 0.30 | 0.52 |
| 5.00 | 0.09 | 0.55 |
| 5.10 | −0.25 | 0.53 |
| 5.20 | −0.55 | 0.42 |
| 5.30 | −0.77 | 0.23 |
| 5.40 | −0.83 | −0.03 |
| 5.50 | −0.71 | −0.31 |
| 5.60 | −0.67 | −0.50 |
| 5.70 | −0.92 | −0.64 |
| 5.80 | −1.11 | −0.66 |
| 5.90 | −0.70 | −0.46 |
| 6.00 | 0.37 | −0.09 |
| 6.10 | 1.33 | 0.24 |
| 6.20 | 1.38 | 0.35 |
| 6.30 | 0.71 | 0.33 |
| 6.40 | 0.19 | 0.31 |
| 6.50 | 0.09 | 0.32 |
| 6.60 | −0.10 | 0.24 |
| 6.70 | −0.61 | 0.06 |
| 6.80 | −1.01 | −0.12 |
| 6.90 | −1.14 | −0.21 |
| 7.00 | −1.19 | −0.26 |
| 7.10 | −1.29 | −0.31 |
| 7.20 | −1.28 | −0.37 |
| 7.30 | −0.94 | −0.34 |
| 7.40 | −0.44 | −0.24 |
| 7.50 | −0.03 | −0.11 |
| 7.60 | 0.15 | 0.00 |
| 7.70 | 0.09 | 0.07 |
| 7.80 | −0.05 | 0.10 |
| 7.90 | −0.12 | 0.09 |
| 8.00 | −0.09 | 0.05 |

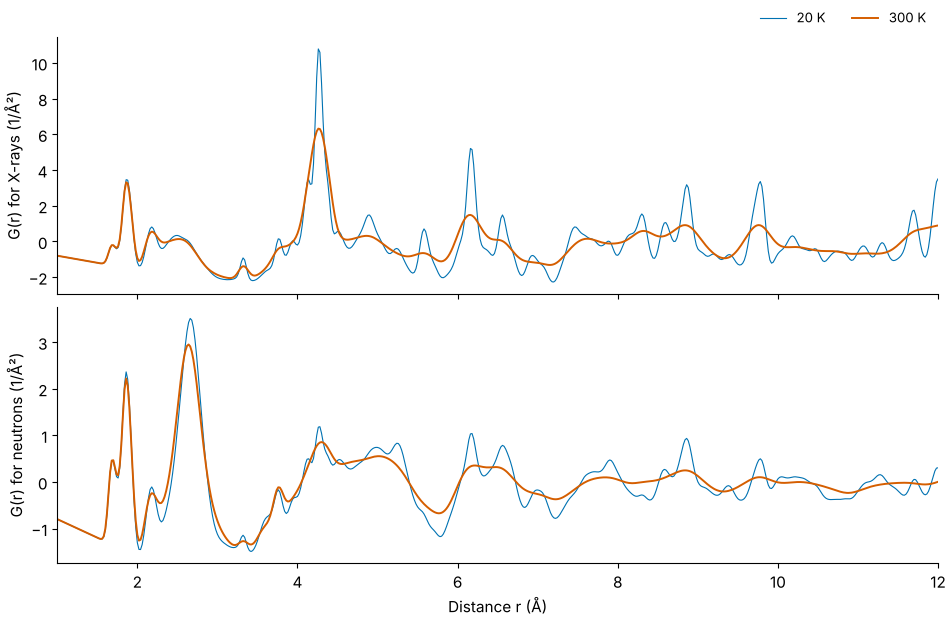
The reduced pair distribution function of S38 at 20 and 300 K, weighted for X-rays and for neutrons. The peaks' widths come from harmonic vibration alone, with no instrument's blur.

#### Kinetic energies and isotopes

An atom's kinetic energy K is half of its share of every mode's energy, and its mean force constant is its mass times its mean square angular frequency. K exceeds the classical 3kT/2 by an amount that, when hot, goes as the force constant over the mass, so among one element's sites the stiffest draws the heavy isotopes most. Modes too soft to count elsewhere are given their classical energy here. For a nominal isotope one unit heavier than the element's mean mass m, whether or not it has one, ln β = (K/kT − 3/2)/(m + 1), to first order in the mass. For the first site below at 300 K that is (48.983/25.852 − 1.5)/(19.00 + 1) = 19.74×10⁻³. Between two phases at equilibrium the difference of their 1000 ln β is the vibrational part of the fractionation, per thousand. In the heaviest elements the nucleus's size matters more.

| Element | Atoms | Nearest neighbour (Å) | K at 20 K (meV) | K at 300 K | K at 600 K | Force constant (N/m) | 1000 ln β at 300 K | At 600 K |
| --- | --- | --- | --- | --- | --- | --- | --- | --- |
| F | 1 | 1.760 | 30.966 | 48.983 | 83.075 | 171 | 19.74 | 5.34 |
| F | 1 | 1.664 | 31.277 | 51.256 | 84.648 | 225 | 24.14 | 6.86 |
| F | 1 | 1.783 | 30.282 | 48.369 | 82.699 | 159 | 18.55 | 4.97 |
| F | 1 | 1.841 | 30.184 | 49.934 | 83.739 | 194 | 21.58 | 5.98 |
| F | 1 | 1.928 | 31.103 | 48.445 | 82.707 | 159 | 18.70 | 4.98 |
| F | 1 | 1.929 | 28.533 | 47.454 | 82.178 | 143 | 16.78 | 4.47 |
| F | 1 | 1.910 | 29.722 | 48.361 | 82.711 | 160 | 18.54 | 4.99 |
| F | 1 | 1.877 | 29.997 | 48.926 | 83.072 | 172 | 19.63 | 5.33 |
| F | 1 | 1.845 | 30.115 | 49.710 | 83.596 | 189 | 21.15 | 5.84 |
| F | 1 | 1.857 | 29.639 | 49.271 | 83.319 | 180 | 20.30 | 5.57 |
| F | 1 | 1.718 | 28.562 | 48.959 | 83.170 | 176 | 19.69 | 5.43 |
| F | 1 | 1.683 | 30.416 | 50.495 | 84.145 | 208 | 22.66 | 6.37 |
| F | 1 | 1.845 | 30.045 | 49.698 | 83.586 | 189 | 21.12 | 5.83 |
| F | 1 | 1.664 | 30.984 | 51.193 | 84.625 | 225 | 24.01 | 6.84 |
| F | 1 | 1.870 | 30.737 | 49.293 | 83.280 | 178 | 20.34 | 5.54 |
| F | 1 | 1.846 | 30.570 | 49.779 | 83.627 | 190 | 21.28 | 5.87 |
| F | 1 | 1.896 | 29.904 | 48.438 | 82.762 | 161 | 18.69 | 5.03 |
| F | 1 | 1.861 | 31.056 | 49.543 | 83.439 | 183 | 20.82 | 5.69 |
| F | 1 | 1.914 | 28.728 | 47.768 | 82.366 | 149 | 17.39 | 4.65 |
| F | 1 | 2.161 | 25.411 | 45.189 | 80.905 | 102 | 12.40 | 3.24 |
| F | 1 | 1.900 | 28.678 | 47.999 | 82.522 | 154 | 17.83 | 4.80 |
| F | 1 | 1.708 | 31.444 | 50.302 | 83.944 | 200 | 22.29 | 6.18 |
| F | 1 | 1.842 | 27.969 | 46.715 | 81.742 | 129 | 15.35 | 4.05 |
| F | 1 | 2.118 | 26.122 | 45.516 | 81.080 | 108 | 13.03 | 3.41 |
| F | 1 | 2.145 | 28.036 | 46.359 | 81.529 | 122 | 14.66 | 3.84 |
| F | 1 | 1.904 | 29.250 | 48.031 | 82.523 | 154 | 17.90 | 4.80 |
| F | 1 | 1.841 | 30.393 | 49.919 | 83.720 | 193 | 21.55 | 5.96 |
| F | 1 | 2.169 | 24.043 | 44.639 | 80.615 | 94 | 11.34 | 2.96 |
| F | 1 | 1.843 | 32.756 | 49.033 | 82.993 | 167 | 19.84 | 5.26 |
| F | 1 | 1.905 | 30.035 | 48.255 | 82.634 | 157 | 18.33 | 4.91 |
| F | 1 | 1.827 | 31.281 | 48.323 | 82.610 | 155 | 18.46 | 4.89 |
| F | 1 | 1.929 | 29.141 | 47.450 | 82.161 | 142 | 16.77 | 4.45 |
| Ge | 1 | 1.664 | 27.276 | 49.788 | 83.815 | 760 | 5.78 | 1.64 |
| Ge | 1 | 1.708 | 29.617 | 48.574 | 82.858 | 629 | 5.15 | 1.39 |
| Sb | 1 | 1.841 | 23.478 | 46.621 | 81.850 | 859 | 2.47 | 0.68 |
| Sb | 1 | 1.845 | 23.671 | 46.671 | 81.877 | 864 | 2.49 | 0.68 |
| Sb | 1 | 1.841 | 23.849 | 46.731 | 81.908 | 870 | 2.51 | 0.69 |
| Bi | 1 | 2.145 | 10.694 | 40.219 | 78.295 | 247 | 0.27 | 0.07 |
| Bi | 1 | 2.213 | 10.019 | 39.922 | 78.138 | 194 | 0.21 | 0.05 |
| Bi | 1 | 2.118 | 10.475 | 40.112 | 78.239 | 228 | 0.25 | 0.06 |

### Limits

As a test, six supercells were drawn from the harmonic phonons' own distribution of displacements, with zero-point motion. This is the rms force that the harmonic constants miss in them, as a share of the whole, at the first of 100, 300 and 600 K where it passes 40%. The test's supercell is smaller than the phonons', and has harmonic constants of its own. A large share need not shift an element's mean frequency much.

| T (K) | All atoms of S38 | F | Ge | Sb | Bi |
| --- | --- | --- | --- | --- | --- |
| 300 | 55% | 62% | 40% | 39% | 45% |

The motion is harmonic, so the peaks are symmetric. These values have no error bar of their own. With the force constants interpolated between the supercell's own wave vectors, S38 has imaginary modes down to 0.30i THz, which are left out of any sum that meets them. At q = (−4/9, −1/3, −1/9) in the conventional cell's reciprocal axes, interpolation gives 0.30i THz, and a supercell that holds that wave vector gives 0.13 THz. So that mode is an artefact of the interpolation. False softness tends to overstate the atoms' thermal motion, and makes other values that hang on the lowest modes less sure. In S38 55% of the rms force at 300 K isn't harmonic, so its values at that temperature and above are rough. No separate long-range electric term is added to the phonons, so the splitting of longitudinal from transverse optical modes is missing at Γ and rough near it.
